# Simulated properties of SrCuHg3Au2I12, polymorph F1-1

The nominal charges in SrCuHg3Au2I12 are Sr +2, Cu +2, Hg +2, Au +1 and I -1. A structure search gave the polymorphs and their orderings their names. “The learned potential” is the interatomic potential of that search. Our DFT code, like VASP, is a plane-wave DFT code. These logs supplement a report on the compound, whose other calculations supply the inputs that aren't derived here.

F1-1, an ordered state, as relaxed in r²SCAN+rVV10 with no U, in fractional coordinates:
P1; a 4.448, b 15.089, c 21.594, α 82.1, β 87.2, γ 87.5
Sr 0.501 0.800 0.864
Sr 0.109 0.524 0.325
Cu 0.004 0.973 0.798
Cu 0.607 0.521 0.195
Hg 0.843 0.232 0.993
Hg 0.532 0.613 0.646
Hg 0.199 0.944 0.358
Hg 0.523 0.099 0.637
Hg 0.988 0.673 0.052
Hg 0.605 0.324 0.486
Au 0.777 0.371 0.879
Au 0.296 0.444 0.795
Au 0.024 0.078 0.179
Au 0.836 0.760 0.494
I 0.648 0.995 0.428
I 0.054 0.026 0.580
I 0.963 0.933 0.918
I 0.771 0.014 0.087
I 0.993 0.244 0.120
I 0.017 0.644 0.924
I 0.634 0.382 0.278
I 0.579 0.593 0.779
I 0.129 0.248 0.429
I 0.519 0.791 0.592
I 0.282 0.139 0.271
I 0.024 0.826 0.749
I 0.592 0.511 0.445
I 0.060 0.516 0.609
I 0.568 0.417 0.985
I 0.128 0.511 0.128
I 0.475 0.786 0.065
I 0.366 0.152 0.941
I 0.032 0.912 0.239
I 0.496 0.065 0.768
I 0.161 0.740 0.395
I 0.569 0.288 0.616
I 0.608 0.663 0.250
I 0.003 0.303 0.781
Sr has 7 I at 3.30–3.82 Å; Cu has 4 I at 2.57–2.68 Å; Hg has 4 or 5 I at 2.76–3.30 Å; Au has 2 or 4 I at 2.57–2.65 Å.
By those neighbours, the Sr polyhedra share faces with one another and form chains; the Cu polyhedra share corners with one another and form chains; the Hg polyhedra share corners with one another and form chains; the Au polyhedra share corners with one another and form isolated groups. All the bonds between cations and anions together form a three-dimensional network.

A calculation below may use another cell or other axes, or relax the structure again.

## Magnetism of SrCuHg3Au2I12, polymorph F1-1

These runs look for the magnetic ground state. They fix a Hubbard U, try several fillings of the open shells, and go on to compare spin orders where there are any to compare.

Starting structure, polymorph F1-1, as r²SCAN+rVV10 relaxed it
atoms  volume (Å³ an atom)
38     37.710

Our DFT code, linear response in r²SCAN+U, polymorph F1-1, in a first state, with U in = Cu 4.0 eV, cell repeated 2×1×1
Crystal: 76 atoms, lattice volume = 2865.969 Å³
Cu (atom 0 and its equivalents): n₀ = 9.9329, χ₀ = -0.0166 eV⁻¹, χ = -0.0118 eV⁻¹, U = 24.277 eV
Cu (atom 1 and its equivalents): n₀ = 9.9339, χ₀ = -0.0161 eV⁻¹, χ = -0.0115 eV⁻¹, U = 24.873 eV

Mean energy of the shell's filled levels (eV), polymorph F1-1, and the U at which r²SCAN+U meets HSE06: U in + (HSE06 − at U in) / (at U in + 1 − at U in)
element  measured from                      HSE06  at U in  at U in + 1  U (eV)
Cu       the mean of the filled I p levels  0.328  -0.294   -0.721       2.54

U by element, polymorph F1-1. The U used comes from the state before the last search, as the mean over that element's sites, and the last column is how far it moves when recalculated in that search's lowest state
element  U used (eV)  from              change (eV)
Cu       2.54         matched to HSE06  no usable value

Occupation-matrix control in r²SCAN+U, polymorph F1-1, Cu with 10 electrons: 1 of 1 starts converged (the shell has 1 high-spin filling), and the lowest 1 are listed
start                                     above lowest (eV an ion)  gap (eV)  moments (μB)
↑ z2 xz yz x2-y2 xy, ↓ z2 xz yz x2-y2 xy  0.0000                    0.88      Cu +0.00,+0.00

Our DFT code, U-ramping in r²SCAN+U, polymorph F1-1 (some columns)
ramp step   1: up U = 0.0000 eV  F+E_penalty+E_count = -336684.76418157 eV  (n_scf = 27, accepted)
ramp step   2: up U = 0.2500 eV  F+E_penalty+E_count = -336684.73969606 eV  (n_scf = 12, accepted)
ramp step   3: up U = 0.5000 eV  F+E_penalty+E_count = -336684.71594878 eV  (n_scf = 11, accepted)
ramp step   4: up U = 1.0000 eV  F+E_penalty+E_count = -336684.67049996 eV  (n_scf = 12, accepted)
ramp step   5: up U = 1.5000 eV  F+E_penalty+E_count = -336684.62753374 eV  (n_scf = 12, accepted)
ramp step   6: up U = 2.2500 eV  F+E_penalty+E_count = -336684.56719928 eV  (n_scf = 12, accepted)
ramp step   7: up U = 2.5400 eV  F+E_penalty+E_count = -336684.54506491 eV  (n_scf = 11, accepted)

The routes to the ground state at that U, polymorph F1-1. Each is named for its start, which the run is free to leave. The fillings tried have the nominal charge's count of electrons, or one within an electron of it. Where none of them beat the state that the search began with, an element's lowest filling is that state's
route                          E (eV)         gap (eV)  moments (μB)
lowest of all                  -336684.54506  0.877     Cu -0.00,-0.00
each element's lowest filling  -336684.54506  0.878     Cu +0.00,+0.00
Our code's search              -336684.54506  0.877     Cu +0.00,+0.00
U-ramping                      -336684.54506  0.877     Cu -0.00,-0.00



Our DFT code, linear response in r²SCAN+U, polymorph F1-1, in a first state, with U in = Cu 4.0 eV, cell repeated 2×1×1
Crystal: 76 atoms, lattice volume = 2865.969 Å³
Cu (atom 0 and its equivalents): n₀ = 9.9329, χ₀ = -0.0166 eV⁻¹, χ = -0.0118 eV⁻¹, U = 24.277 eV
Cu (atom 1 and its equivalents): n₀ = 9.9339, χ₀ = -0.0161 eV⁻¹, χ = -0.0115 eV⁻¹, U = 24.873 eV

Mean energy of the shell's filled levels (eV), polymorph F1-1, and the U at which r²SCAN+U meets HSE06: U in + (HSE06 − at U in) / (at U in + 1 − at U in)
element  measured from                      HSE06  at U in  at U in + 1  U (eV)
Cu       the mean of the filled I p levels  0.328  -0.294   -0.721       2.54

U by element, polymorph F1-1. The U used comes from the state before the last search, as the mean over that element's sites, and the last column is how far it moves when recalculated in that search's lowest state
element  U used (eV)  from              change (eV)
Cu       2.54         matched to HSE06  no usable value

Occupation-matrix control in r²SCAN+U, polymorph F1-1, Cu with 10 electrons: 1 of 1 starts converged (the shell has 1 high-spin filling), and the lowest 1 are listed
start                                     above lowest (eV an ion)  gap (eV)  moments (μB)
↑ z2 xz yz x2-y2 xy, ↓ z2 xz yz x2-y2 xy  0.0000                    0.88      Cu +0.00,+0.00

Our DFT code, U-ramping in r²SCAN+U, polymorph F1-1 (some columns)
ramp step   1: up U = 0.0000 eV  F+E_penalty+E_count = -336684.76418157 eV  (n_scf = 27, accepted)
ramp step   2: up U = 0.2500 eV  F+E_penalty+E_count = -336684.73969606 eV  (n_scf = 12, accepted)
ramp step   3: up U = 0.5000 eV  F+E_penalty+E_count = -336684.71594878 eV  (n_scf = 11, accepted)
ramp step   4: up U = 1.0000 eV  F+E_penalty+E_count = -336684.67049996 eV  (n_scf = 12, accepted)
ramp step   5: up U = 1.5000 eV  F+E_penalty+E_count = -336684.62753374 eV  (n_scf = 12, accepted)
ramp step   6: up U = 2.2500 eV  F+E_penalty+E_count = -336684.56719928 eV  (n_scf = 12, accepted)
ramp step   7: up U = 2.5400 eV  F+E_penalty+E_count = -336684.54506491 eV  (n_scf = 11, accepted)

The routes to the ground state at that U, polymorph F1-1. Each is named for its start, which the run is free to leave. The fillings tried have the nominal charge's count of electrons, or one within an electron of it. Where none of them beat the state that the search began with, an element's lowest filling is that state's
route                          E (eV)         gap (eV)  moments (μB)
lowest of all                  -336684.54506  0.877     Cu -0.00,-0.00
each element's lowest filling  -336684.54506  0.878     Cu +0.00,+0.00
Our code's search              -336684.54506  0.877     Cu +0.00,+0.00
U-ramping                      -336684.54506  0.877     Cu -0.00,-0.00

### Limits

An order is the lowest only among the collinear ones that were tried, and on the one state of the open shells that they started from. Any temperature is for classical spins with fitted couplings. For an open f shell that isn't half filled, those leave out the shell's large anisotropy, and the temperature is no prediction.

## Thermal expansion and heat capacity of polymorph F1-1

The phonons here are calculated in the learned interatomic potential that was used for the structure search.

A harmonic crystal doesn't expand. A real one does because its frequencies change with strain, so that straining it can lower the phonons' free energy at the cost of some elastic energy. Two routes are taken. The first expands to first order about the static structure, which gives every direction. The second finds the least of the free energy over several volumes, which also gives the bulk modulus against temperature, but it keeps the static shape of the cell at each volume. Neither includes the change of frequency that the phonons' own amplitudes bring.

### Polymorph F1-1

The structure (P1, 38 atoms) was taken from DFT and relaxed again in the learned potential, since phonons need a structure at rest in the forces that are used. Its volume went from 37.710 to 36.535 Å³ per atom, a change of −3.1%, and the furthest that an atom moved within the cell was 0.164 Å. The conventional cell is then a = 4.351, b = 14.985 and c = 21.519 Å, with α = 82.3°, β = 87.8° and γ = 87.6°.

The force constants come from moving each of the 38 atoms of the primitive cell by ±0.02 Å along three axes, in a supercell of 228 atoms whose shortest repeat is 19.5 Å. On a mesh of 20×6×4 wave vectors, which avoids Γ, the frequencies reach 6.26 THz and average 2.41 THz. The lowest is 0.07 THz, so none is imaginary.

The mesh's modes are spread as follows, per atom of the crystal. Each mode is divided among the elements by their shares of its kinetic energy.

| Frequency (THz) | All | Cu | Sr | I | Au | Hg |
| --- | --- | --- | --- | --- | --- | --- |
| 0.00 to 0.21 | 0.0057 | 0.0001 | 0.0002 | 0.0032 | 0.0008 | 0.0014 |
| 0.21 to 0.42 | 0.0475 | 0.0005 | 0.0016 | 0.0237 | 0.0060 | 0.0156 |
| 0.42 to 0.63 | 0.1607 | 0.0014 | 0.0034 | 0.0768 | 0.0253 | 0.0539 |
| 0.63 to 0.83 | 0.2383 | 0.0029 | 0.0052 | 0.1173 | 0.0378 | 0.0751 |
| 0.83 to 1.04 | 0.2514 | 0.0040 | 0.0063 | 0.1378 | 0.0422 | 0.0611 |
| 1.04 to 1.25 | 0.2520 | 0.0089 | 0.0080 | 0.1441 | 0.0369 | 0.0540 |
| 1.25 to 1.46 | 0.2255 | 0.0120 | 0.0079 | 0.1463 | 0.0259 | 0.0334 |
| 1.46 to 1.67 | 0.1474 | 0.0108 | 0.0030 | 0.1018 | 0.0172 | 0.0146 |
| 1.67 to 1.88 | 0.1509 | 0.0105 | 0.0046 | 0.1047 | 0.0220 | 0.0090 |
| 1.88 to 2.09 | 0.0917 | 0.0014 | 0.0020 | 0.0666 | 0.0156 | 0.0060 |
| 2.09 to 2.30 | 0.0760 | 0.0026 | 0.0016 | 0.0630 | 0.0074 | 0.0014 |
| 2.30 to 2.50 | 0.0588 | 0.0009 | 0.0004 | 0.0543 | 0.0017 | 0.0014 |
| 2.50 to 2.71 | 0.0692 | 0.0006 | 0.0004 | 0.0619 | 0.0026 | 0.0038 |
| 2.71 to 2.92 | 0.0224 | 0.0000 | 0.0002 | 0.0181 | 0.0007 | 0.0034 |
| 2.92 to 3.13 | 0.0526 | 0.0065 | 0.0053 | 0.0381 | 0.0000 | 0.0027 |
| 3.13 to 3.34 | 0.1257 | 0.0059 | 0.0266 | 0.0805 | 0.0002 | 0.0124 |
| 3.34 to 3.55 | 0.1626 | 0.0113 | 0.0233 | 0.1131 | 0.0003 | 0.0147 |
| 3.55 to 3.76 | 0.1731 | 0.0141 | 0.0134 | 0.1185 | 0.0002 | 0.0269 |
| 3.76 to 3.96 | 0.1418 | 0.0076 | 0.0094 | 0.0946 | 0.0008 | 0.0293 |
| 3.96 to 4.17 | 0.1130 | 0.0099 | 0.0136 | 0.0705 | 0.0008 | 0.0182 |
| 4.17 to 4.38 | 0.0996 | 0.0062 | 0.0020 | 0.0682 | 0.0002 | 0.0229 |
| 4.38 to 4.59 | 0.0927 | 0.0286 | 0.0067 | 0.0527 | 0.0002 | 0.0045 |
| 4.59 to 4.80 | 0.1073 | 0.0106 | 0.0116 | 0.0772 | 0.0004 | 0.0077 |
| 4.80 to 5.01 | 0.0026 | 0.0004 | 0.0014 | 0.0007 | 0.0000 | 0.0000 |
| 5.63 to 5.84 | 0.0526 | 0.0000 | 0.0000 | 0.0243 | 0.0282 | 0.0001 |
| 6.05 to 6.26 | 0.0789 | 0.0000 | 0.0000 | 0.0366 | 0.0422 | 0.0001 |

#### Heat capacity and entropy

With x = hν/kT, a mode adds k·x²eˣ/(eˣ − 1)² to the heat capacity, k[x/(eˣ − 1) − ln(1 − e⁻ˣ)] to the entropy, and hν/2 + kT ln(1 − e⁻ˣ) to the free energy. These are averaged over the mesh, and given per atom. The mean square frequency is 8.16 THz², which corresponds to a Debye temperature of (h/k)·√(5⟨ν²⟩/3) = 177 K.

| T (K) | Free energy (meV) | Energy (meV) | Entropy (k) | Cv (k) | Cv (J/(g K)) |
| --- | --- | --- | --- | --- | --- |
| 0 | 14.96 | 14.96 | 0.0000 | 0.0000 | 0.0000 |
| 30 | 13.93 | 16.61 | 1.0348 | 1.3576 | 0.0803 |
| 40 | 12.85 | 17.93 | 1.4732 | 1.6938 | 0.1002 |
| 50 | 11.40 | 19.51 | 1.8809 | 1.9595 | 0.1160 |
| 75 | 6.37 | 24.24 | 2.7658 | 2.3869 | 0.1412 |
| 100 | −0.39 | 29.65 | 3.4863 | 2.6099 | 0.1544 |
| 125 | −8.57 | 35.42 | 4.0832 | 2.7339 | 0.1618 |
| 150 | −17.92 | 41.39 | 4.5888 | 2.8083 | 0.1662 |
| 200 | −39.54 | 53.69 | 5.4091 | 2.8879 | 0.1709 |
| 250 | −64.29 | 66.22 | 6.0581 | 2.9268 | 0.1732 |
| 300 | −91.58 | 78.88 | 6.5939 | 2.9485 | 0.1745 |
| 350 | −121.00 | 91.62 | 7.0495 | 2.9618 | 0.1753 |
| 400 | −152.24 | 104.40 | 7.4456 | 2.9706 | 0.1758 |
| 450 | −185.09 | 117.21 | 7.7958 | 2.9766 | 0.1761 |
| 500 | −219.37 | 130.05 | 8.1097 | 2.9809 | 0.1764 |
| 600 | −291.67 | 155.76 | 8.6537 | 2.9866 | 0.1767 |
| 700 | −368.28 | 181.52 | 9.1144 | 2.9900 | 0.1769 |
| 800 | −448.58 | 207.29 | 9.5138 | 2.9922 | 0.1771 |
| 900 | −532.11 | 233.08 | 9.8663 | 2.9938 | 0.1771 |
| 1000 | −618.51 | 258.89 | 10.1818 | 2.9949 | 0.1772 |

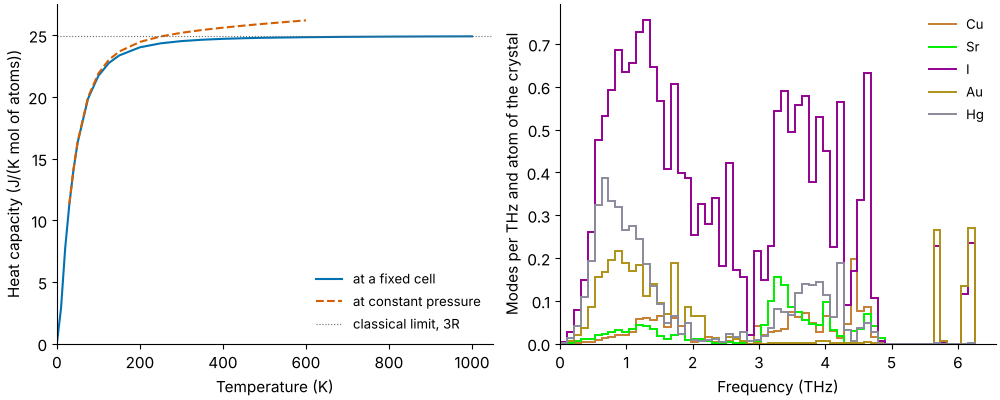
The lattice's heat capacity in F1-1 (left), and the density of the phonons from which it comes, divided among the elements by their shares of each mode's kinetic energy (right). The curve at constant pressure ends before the strain from warming passes 1.7% in the mean or 3% in one direction.

#### Stiffness

The cell was strained by ±0.6% in each of the six Voigt directions, with shears as engineering strains, and its atoms were relaxed each time. x, y and z are the Cartesian axes in which the conventional cell's unit vectors are a = (1.000, 0.000, 0.000), b = (0.041, 0.999, 0.000), c = (0.038, 0.133, 0.990). Stresses are in GPa, and positive in tension.

| Strain | xx | yy | zz | yz | xz | xy | Energy (meV/atom) | Largest shift (Å) |
| --- | --- | --- | --- | --- | --- | --- | --- | --- |
| +xx | 0.184 | 0.055 | 0.056 | 0.000 | 0.003 | 0.001 | 0.127 | 0.024 |
| −xx | −0.192 | −0.058 | −0.057 | 0.000 | −0.002 | 0.000 | 0.132 | 0.021 |
| +yy | 0.054 | 0.118 | 0.059 | −0.015 | 0.007 | 0.005 | 0.082 | 0.037 |
| −yy | −0.059 | −0.131 | −0.062 | 0.014 | −0.007 | −0.007 | 0.088 | 0.033 |
| +zz | 0.054 | 0.058 | 0.150 | −0.007 | 0.005 | −0.003 | 0.106 | 0.030 |
| −zz | −0.059 | −0.063 | −0.162 | 0.006 | −0.005 | 0.004 | 0.111 | 0.029 |
| +yz | −0.001 | −0.015 | −0.008 | 0.032 | −0.004 | −0.003 | 0.023 | 0.017 |
| −yz | 0.000 | 0.015 | 0.007 | −0.032 | 0.004 | 0.003 | 0.024 | 0.016 |
| +xz | 0.002 | 0.006 | 0.004 | −0.004 | 0.033 | 0.003 | 0.024 | 0.017 |
| −xz | −0.002 | −0.007 | −0.005 | 0.004 | −0.033 | −0.003 | 0.024 | 0.019 |
| +xy | 0.000 | 0.004 | −0.003 | −0.003 | 0.003 | 0.030 | 0.022 | 0.027 |
| −xy | −0.001 | −0.008 | 0.003 | 0.003 | −0.003 | −0.029 | 0.022 | 0.030 |

Each column of the stiffness is the difference between two such stresses over 0.012. So C₁₁ = (0.184 − (−0.192))/0.012 = 31.4 GPa. Making the matrix symmetric and giving it the relaxed structure's symmetry changes no entry by more than 0.1 GPa.

| C (GPa) | xx | yy | zz | yz | xz | xy |
| --- | --- | --- | --- | --- | --- | --- |
| xx | 31.4 | 9.4 | 9.4 | −0.1 | 0.4 | 0.1 |
| yy | 9.4 | 20.7 | 10.1 | −2.5 | 1.1 | 1.0 |
| zz | 9.4 | 10.1 | 26.0 | −1.1 | 0.8 | −0.5 |
| yz | −0.1 | −2.5 | −1.1 | 5.3 | −0.7 | −0.5 |
| xz | 0.4 | 1.1 | 0.8 | −0.7 | 5.5 | 0.5 |
| xy | 0.1 | 1.0 | −0.5 | −0.5 | 0.5 | 4.9 |

Its least eigenvalue is 4.5 GPa, so it resists every strain. Its inverse is the compliance S, and one over the sum of S's upper left nine entries is the static bulk modulus under even pressure, 14.2 GPa.

#### Grüneisen parameters

The force constants were calculated again in each of the twelve strained cells. A mode with eigenvector e and angular frequency ω then has γᵢ = −⟨e|∂D/∂εᵢ|e⟩/(2ω²) = −∂ln ω/∂εᵢ, where D is the dynamical matrix, and its volume parameter is the mean of γ along x, y and z. The optical modes at Γ are these. Modes within 0.005 THz share their mean. No separate long-range electric term is added to the phonons, so the splitting of longitudinal from transverse optical modes is missing at Γ and rough near it.

| Mode | THz | Mostly | γ xx | γ yy | γ zz | γ volume |
| --- | --- | --- | --- | --- | --- | --- |
| 4 | 0.26 | I 61% | 2.84 | 8.63 | 1.92 | 4.46 |
| 5 | 0.30 | I 55% | 0.96 | −1.03 | 4.12 | 1.35 |
| 6 | 0.36 | I 50% | 0.98 | 0.52 | 1.66 | 1.05 |
| 7 | 0.37 | I 52% | 0.98 | 0.52 | 1.66 | 1.05 |
| 8 | 0.44 | Hg 46% | 0.88 | 2.17 | 0.71 | 1.25 |
| 9 | 0.46 | I 45% | 0.14 | 1.67 | 0.49 | 0.76 |
| 10 | 0.46 | I 44% | 1.03 | 1.82 | 0.42 | 1.09 |
| 11 | 0.50 | I 48% | 1.03 | 2.10 | 2.25 | 1.79 |
| 12 | 0.51 | I 49% | 0.90 | 0.32 | 2.19 | 1.14 |
| 13 | 0.54 | Hg 46% | 1.43 | 1.58 | 1.94 | 1.65 |
| 14 | 0.55 | I 55% | 1.59 | 0.97 | 2.01 | 1.52 |
| 15 | 0.56 | I 49% | 0.94 | 0.54 | 2.91 | 1.46 |
| 16 | 0.59 | I 51% | 1.66 | 3.06 | 1.23 | 1.98 |
| 17 | 0.61 | I 55% | 1.07 | 0.45 | 2.91 | 1.47 |
| 18 | 0.64 | I 52% | 1.11 | 2.46 | 1.75 | 1.77 |
| 19 | 0.66 | I 48% | 1.84 | 2.53 | 1.63 | 2.00 |
| 20 | 0.68 | I 59% | 0.78 | 1.60 | 2.04 | 1.47 |
| 21 | 0.71 | I 57% | 1.28 | 1.82 | 2.60 | 1.90 |
| 22 | 0.73 | I 76% | 0.87 | 4.23 | 0.48 | 1.86 |
| 23 | 0.74 | I 55% | 1.18 | 3.31 | 2.07 | 2.19 |
| 24 | 0.77 | I 58% | 0.84 | 3.04 | 1.04 | 1.64 |
| 25 | 0.82 | I 48% | 1.25 | 2.92 | 1.42 | 1.86 |
| 26 | 0.83 | I 65% | 1.80 | 3.73 | 3.50 | 3.01 |
| 27 | 0.84 | I 64% | 1.34 | 1.48 | 3.40 | 2.08 |
| 28 | 0.88 | I 65% | 1.79 | 2.75 | 3.08 | 2.54 |
| 29 | 0.92 | I 61% | 1.52 | 4.38 | 2.21 | 2.70 |
| 30 | 0.94 | I 65% | 1.05 | 0.64 | 1.77 | 1.15 |
| 31 | 0.97 | I 65% | 1.42 | 3.66 | 1.87 | 2.32 |
| 32 | 1.00 | I 60% | 2.02 | 3.15 | 2.85 | 2.67 |
| 33 | 1.03 | I 57% | 1.52 | 2.24 | 1.09 | 1.62 |
| 34 | 1.04 | I 58% | 1.34 | 2.19 | 2.39 | 1.97 |
| 35 | 1.07 | I 75% | 1.17 | 2.20 | 1.88 | 1.75 |
| 36 | 1.10 | I 62% | 0.94 | 0.27 | 1.40 | 0.87 |
| 37 | 1.13 | I 53% | 0.61 | 1.29 | 1.12 | 1.00 |
| 38 | 1.14 | I 75% | 1.18 | 1.04 | 1.56 | 1.26 |
| 39 | 1.16 | I 60% | 1.01 | 0.30 | 2.04 | 1.11 |
| 40 | 1.20 | I 72% | 0.83 | 1.16 | 2.64 | 1.54 |
| 41 | 1.22 | I 60% | 0.37 | 1.29 | 0.56 | 0.74 |
| 42 | 1.23 | I 64% | 0.47 | 0.50 | 1.40 | 0.79 |
| 43 | 1.30 | I 66% | 0.82 | 0.81 | 2.13 | 1.25 |
| 44 | 1.34 | I 70% | 1.54 | 1.67 | 3.02 | 2.08 |
| 45 | 1.36 | I 67% | 0.70 | 1.03 | 0.92 | 0.89 |
| 46 | 1.40 | I 58% | 0.52 | 1.05 | 1.37 | 0.98 |
| 47 | 1.42 | I 57% | 0.62 | 1.38 | 1.07 | 1.02 |
| 48 | 1.44 | I 65% | 0.95 | 1.12 | 2.33 | 1.47 |
| 49 | 1.45 | I 68% | 0.59 | 1.87 | 1.78 | 1.41 |
| 50 | 1.49 | I 69% | 0.49 | 1.25 | 0.90 | 0.88 |
| 51 | 1.53 | I 67% | 0.35 | 0.66 | 1.54 | 0.85 |
| 52 | 1.56 | I 60% | 0.47 | −0.12 | 1.37 | 0.57 |
| 53 | 1.60 | I 73% | 0.82 | 2.40 | 1.20 | 1.47 |
| 54 | 1.69 | I 57% | 1.40 | 1.00 | 2.55 | 1.65 |
| 55 | 1.70 | I 57% | 1.47 | 1.12 | 2.43 | 1.67 |
| 56 | 1.74 | I 82% | 0.71 | 0.96 | 1.34 | 1.00 |
| 57 | 1.77 | I 73% | 0.54 | 0.48 | 1.27 | 0.76 |
| 58 | 1.78 | I 75% | 0.58 | −0.21 | 1.63 | 0.67 |
| 59 | 1.82 | I 90% | 0.79 | 0.65 | 1.54 | 1.00 |
| 60 | 1.84 | I 91% | 0.89 | 1.08 | 1.32 | 1.10 |
| 61 | 1.93 | I 98% | 0.85 | 1.09 | 1.00 | 0.98 |
| 62 | 1.94 | Au 52% | −0.04 | 0.95 | 0.45 | 0.45 |
| 63 | 2.01 | I 52% | 0.20 | 0.76 | 0.80 | 0.59 |
| 64 | 2.32 | I 86% | 0.59 | 0.00 | 0.21 | 0.27 |
| 65 | 2.54 | I 86% | 0.87 | −0.36 | 0.70 | 0.40 |
| 66 | 2.57 | I 94% | 0.85 | 0.30 | 0.96 | 0.70 |
| 67 | 2.64 | I 91% | 0.91 | 0.44 | 0.92 | 0.76 |
| 68 | 2.67 | I 90% | 0.65 | 0.70 | 0.44 | 0.60 |
| 69 | 2.71 | I 77% | 1.26 | 1.16 | −0.49 | 0.64 |
| 70 | 2.96 | I 79% | 1.51 | 0.31 | 1.66 | 1.16 |
| 71 | 3.02 | I 80% | 1.20 | −0.10 | 1.11 | 0.74 |
| 72 | 3.11 | I 72% | 0.33 | 0.74 | 0.92 | 0.66 |
| 73 | 3.15 | I 72% | 0.49 | 0.58 | 0.96 | 0.68 |
| 74 | 3.18 | I 69% | 0.66 | 0.95 | 0.76 | 0.79 |
| 75 | 3.21 | I 76% | 0.48 | 1.32 | 0.53 | 0.78 |
| 76 | 3.25 | I 90% | 0.36 | 0.19 | 0.08 | 0.21 |
| 77 | 3.31 | Sr 40% | 1.90 | 0.53 | 1.52 | 1.32 |
| 78 | 3.34 | I 90% | 0.94 | 0.64 | 0.62 | 0.74 |
| 79 | 3.38 | I 60% | 1.47 | 0.44 | 1.34 | 1.09 |
| 80 | 3.44 | I 62% | 1.18 | 0.36 | 0.82 | 0.79 |
| 81 | 3.46 | I 76% | 0.85 | 0.45 | 0.71 | 0.67 |
| 82 | 3.47 | I 71% | 1.24 | 0.73 | 0.56 | 0.84 |
| 83 | 3.51 | I 62% | 1.01 | 0.67 | 0.84 | 0.84 |
| 84 | 3.52 | I 63% | 1.48 | 0.69 | 0.79 | 0.98 |
| 85 | 3.54 | I 66% | 1.03 | 0.69 | 0.86 | 0.86 |
| 86 | 3.56 | I 60% | 1.31 | 0.49 | 0.54 | 0.78 |
| 87 | 3.58 | I 56% | 1.31 | 0.82 | 0.79 | 0.97 |
| 88 | 3.59 | I 66% | 0.95 | 0.96 | 0.58 | 0.83 |
| 89 | 3.61 | I 41% | 1.47 | 0.28 | 1.81 | 1.19 |
| 90 | 3.76 | I 40% | 1.39 | 0.86 | 1.17 | 1.14 |
| 91 | 3.79 | I 53% | 1.02 | 0.14 | 0.51 | 0.56 |
| 92 | 3.86 | I 59% | 0.74 | 0.20 | 0.63 | 0.52 |
| 93 | 3.89 | I 69% | 0.52 | 0.93 | 0.56 | 0.67 |
| 94 | 3.92 | I 64% | 0.58 | 0.55 | 0.57 | 0.57 |
| 95 | 3.94 | I 75% | 0.24 | 0.58 | 0.53 | 0.45 |
| 96 | 3.97 | I 53% | 0.77 | 0.36 | 0.65 | 0.59 |
| 97 | 4.06 | I 57% | 0.76 | −0.92 | 0.97 | 0.27 |
| 98 | 4.18 | I 85% | 0.26 | 0.45 | 0.37 | 0.36 |
| 99 | 4.23 | I 62% | 0.64 | 0.06 | 0.45 | 0.39 |
| 100 | 4.24 | I 65% | 0.91 | 0.35 | 0.81 | 0.69 |
| 101 | 4.33 | I 61% | 1.01 | 0.93 | 0.61 | 0.85 |
| 102 | 4.45 | Cu 46% | 0.94 | 0.40 | 0.73 | 0.69 |
| 103 | 4.48 | I 45% | 1.03 | 0.42 | 0.61 | 0.68 |
| 104 | 4.56 | I 66% | 0.46 | 0.47 | 0.54 | 0.49 |
| 105 | 4.59 | I 92% | 0.23 | 0.29 | 0.42 | 0.31 |
| 106 | 4.63 | I 68% | 0.55 | 0.44 | 0.58 | 0.52 |
| 107 | 4.65 | I 60% | 0.61 | 0.09 | 0.93 | 0.54 |
| 108 | 4.67 | I 67% | 0.46 | 0.18 | 0.65 | 0.43 |
| 109 | 4.67 | I 76% | 0.46 | 0.42 | 0.50 | 0.46 |
| 110 | 5.67 | Au 52% | −0.03 | 0.30 | 0.25 | 0.17 |
| 111 | 5.74 | Au 55% | −0.08 | 0.70 | 0.03 | 0.22 |
| 112 | 6.10 | Au 54% | 0.09 | 0.16 | 0.42 | 0.22 |
| 113 | 6.20 | Au 51% | 0.19 | 0.16 | 0.35 | 0.23 |
| 114 | 6.26 | Au 56% | 0.20 | 0.27 | 0.38 | 0.28 |

Over the whole mesh, with the branches numbered by frequency at each wave vector:

| Branch | Range (THz) | Mean γ | Its standard deviation | Heat capacity at 300 K (k) | Mostly |
| --- | --- | --- | --- | --- | --- |
| 1 | 0.07 to 0.48 | 2.45 | 1.14 | 0.983 | Hg 46% |
| 2 | 0.10 to 0.60 | 1.89 | 0.96 | 1.000 | I 50% |
| 3 | 0.17 to 0.63 | 1.87 | 0.82 | 0.999 | I 50% |
| 4 | 0.25 to 0.64 | 1.94 | 0.63 | 0.999 | I 49% |
| 5 | 0.29 to 0.67 | 1.74 | 0.55 | 0.999 | I 47% |
| 6 | 0.34 to 0.70 | 1.64 | 0.71 | 0.999 | I 46% |
| 7 | 0.39 to 0.74 | 1.63 | 0.60 | 0.999 | I 47% |
| 8 | 0.43 to 0.76 | 1.59 | 0.47 | 0.999 | I 47% |
| 9 | 0.45 to 0.77 | 1.85 | 0.44 | 0.999 | I 48% |
| 10 | 0.47 to 0.79 | 1.65 | 0.48 | 0.999 | I 48% |
| 11 | 0.50 to 0.81 | 1.74 | 0.43 | 0.999 | I 49% |
| 12 | 0.51 to 0.83 | 1.59 | 0.40 | 0.999 | I 49% |
| 13 | 0.53 to 0.87 | 1.60 | 0.31 | 0.999 | I 49% |
| 14 | 0.54 to 0.89 | 1.54 | 0.30 | 0.999 | I 50% |
| 15 | 0.56 to 0.91 | 1.58 | 0.29 | 0.999 | I 51% |
| 16 | 0.57 to 0.92 | 1.65 | 0.39 | 0.999 | I 53% |
| 17 | 0.59 to 0.94 | 1.58 | 0.42 | 0.999 | I 52% |
| 18 | 0.61 to 0.97 | 1.54 | 0.38 | 0.998 | I 52% |
| 19 | 0.66 to 1.01 | 1.55 | 0.37 | 0.998 | I 49% |
| 20 | 0.68 to 1.03 | 1.57 | 0.33 | 0.998 | I 55% |
| 21 | 0.70 to 1.06 | 1.50 | 0.38 | 0.998 | I 47% |
| 22 | 0.71 to 1.08 | 1.57 | 0.30 | 0.998 | I 54% |
| 23 | 0.73 to 1.10 | 1.45 | 0.36 | 0.998 | I 54% |
| 24 | 0.77 to 1.12 | 1.45 | 0.42 | 0.998 | I 53% |
| 25 | 0.78 to 1.15 | 1.42 | 0.43 | 0.998 | I 53% |
| 26 | 0.81 to 1.16 | 1.51 | 0.39 | 0.998 | I 58% |
| 27 | 0.84 to 1.18 | 1.54 | 0.37 | 0.998 | I 57% |
| 28 | 0.87 to 1.19 | 1.58 | 0.33 | 0.998 | I 58% |
| 29 | 0.89 to 1.22 | 1.57 | 0.31 | 0.998 | I 58% |
| 30 | 0.91 to 1.24 | 1.40 | 0.33 | 0.997 | I 57% |
| 31 | 0.95 to 1.26 | 1.40 | 0.34 | 0.997 | I 55% |
| 32 | 0.97 to 1.29 | 1.48 | 0.29 | 0.997 | I 59% |
| 33 | 1.00 to 1.31 | 1.41 | 0.20 | 0.997 | I 60% |
| 34 | 1.03 to 1.32 | 1.46 | 0.24 | 0.997 | I 62% |
| 35 | 1.06 to 1.33 | 1.50 | 0.24 | 0.997 | I 63% |
| 36 | 1.09 to 1.35 | 1.43 | 0.25 | 0.997 | I 62% |
| 37 | 1.11 to 1.36 | 1.30 | 0.23 | 0.997 | I 67% |
| 38 | 1.14 to 1.37 | 1.20 | 0.18 | 0.997 | I 61% |
| 39 | 1.16 to 1.39 | 1.32 | 0.15 | 0.996 | I 67% |
| 40 | 1.19 to 1.42 | 1.24 | 0.20 | 0.996 | I 70% |
| 41 | 1.20 to 1.43 | 1.29 | 0.32 | 0.996 | I 67% |
| 42 | 1.23 to 1.45 | 1.28 | 0.24 | 0.996 | I 66% |
| 43 | 1.30 to 1.48 | 1.10 | 0.31 | 0.996 | I 60% |
| 44 | 1.31 to 1.50 | 1.28 | 0.33 | 0.996 | I 66% |
| 45 | 1.35 to 1.57 | 0.98 | 0.15 | 0.995 | I 67% |
| 46 | 1.37 to 1.59 | 1.03 | 0.14 | 0.995 | I 65% |
| 47 | 1.42 to 1.64 | 1.22 | 0.16 | 0.995 | I 68% |
| 48 | 1.44 to 1.68 | 1.16 | 0.15 | 0.995 | I 69% |
| 49 | 1.46 to 1.69 | 1.47 | 0.22 | 0.995 | I 66% |
| 50 | 1.49 to 1.75 | 1.25 | 0.26 | 0.994 | I 61% |
| 51 | 1.51 to 1.77 | 1.12 | 0.16 | 0.994 | I 71% |
| 52 | 1.54 to 1.79 | 1.01 | 0.21 | 0.994 | I 68% |
| 53 | 1.57 to 1.83 | 1.15 | 0.18 | 0.994 | I 73% |
| 54 | 1.67 to 1.88 | 1.22 | 0.32 | 0.993 | I 69% |
| 55 | 1.70 to 1.93 | 1.40 | 0.22 | 0.993 | I 64% |
| 56 | 1.72 to 1.97 | 1.23 | 0.25 | 0.993 | I 73% |
| 57 | 1.74 to 2.09 | 1.15 | 0.17 | 0.992 | I 81% |
| 58 | 1.77 to 2.16 | 1.09 | 0.18 | 0.992 | I 75% |
| 59 | 1.83 to 2.18 | 0.58 | 0.46 | 0.991 | I 69% |
| 60 | 1.84 to 2.20 | 0.78 | 0.34 | 0.991 | I 79% |
| 61 | 1.93 to 2.26 | 0.86 | 0.19 | 0.990 | I 83% |
| 62 | 1.94 to 2.29 | 0.88 | 0.30 | 0.990 | I 83% |
| 63 | 2.01 to 2.33 | 0.91 | 0.29 | 0.990 | I 86% |
| 64 | 2.30 to 2.37 | 0.74 | 0.38 | 0.988 | I 91% |
| 65 | 2.39 to 2.54 | 0.73 | 0.15 | 0.987 | I 92% |
| 66 | 2.47 to 2.59 | 0.80 | 0.08 | 0.986 | I 93% |
| 67 | 2.52 to 2.64 | 0.77 | 0.04 | 0.986 | I 88% |
| 68 | 2.67 to 2.76 | 0.20 | 0.19 | 0.984 | I 84% |
| 69 | 2.72 to 3.09 | 1.11 | 0.34 | 0.981 | I 67% |
| 70 | 2.96 to 3.19 | 1.20 | 0.05 | 0.980 | I 71% |
| 71 | 3.00 to 3.20 | 0.99 | 0.25 | 0.980 | I 64% |
| 72 | 3.10 to 3.26 | 0.96 | 0.22 | 0.978 | I 61% |
| 73 | 3.16 to 3.32 | 0.76 | 0.20 | 0.977 | I 67% |
| 74 | 3.18 to 3.34 | 0.71 | 0.23 | 0.977 | I 69% |
| 75 | 3.21 to 3.35 | 0.72 | 0.13 | 0.977 | I 73% |
| 76 | 3.24 to 3.38 | 0.72 | 0.22 | 0.977 | I 71% |
| 77 | 3.31 to 3.40 | 0.85 | 0.22 | 0.976 | I 69% |
| 78 | 3.34 to 3.42 | 0.81 | 0.13 | 0.976 | I 71% |
| 79 | 3.38 to 3.52 | 0.99 | 0.21 | 0.975 | I 67% |
| 80 | 3.43 to 3.59 | 0.85 | 0.10 | 0.974 | I 72% |
| 81 | 3.45 to 3.60 | 0.83 | 0.11 | 0.974 | I 72% |
| 82 | 3.47 to 3.64 | 0.80 | 0.12 | 0.973 | I 70% |
| 83 | 3.49 to 3.68 | 0.75 | 0.13 | 0.973 | I 71% |
| 84 | 3.52 to 3.70 | 0.66 | 0.17 | 0.972 | I 78% |
| 85 | 3.54 to 3.73 | 0.80 | 0.11 | 0.972 | I 68% |
| 86 | 3.55 to 3.75 | 0.87 | 0.09 | 0.972 | I 66% |
| 87 | 3.58 to 3.76 | 0.91 | 0.14 | 0.971 | I 64% |
| 88 | 3.60 to 3.82 | 0.74 | 0.08 | 0.971 | I 64% |
| 89 | 3.62 to 3.90 | 0.77 | 0.21 | 0.970 | I 61% |
| 90 | 3.70 to 3.92 | 0.79 | 0.18 | 0.969 | I 62% |
| 91 | 3.78 to 3.94 | 0.60 | 0.12 | 0.969 | I 67% |
| 92 | 3.81 to 3.97 | 0.67 | 0.10 | 0.968 | I 69% |
| 93 | 3.88 to 4.03 | 0.59 | 0.17 | 0.967 | I 70% |
| 94 | 3.91 to 4.05 | 0.73 | 0.16 | 0.967 | I 59% |
| 95 | 3.92 to 4.06 | 0.66 | 0.16 | 0.967 | I 65% |
| 96 | 3.96 to 4.08 | 0.74 | 0.16 | 0.966 | I 57% |
| 97 | 4.02 to 4.10 | 0.60 | 0.15 | 0.965 | I 62% |
| 98 | 4.14 to 4.20 | 0.77 | 0.27 | 0.964 | I 71% |
| 99 | 4.18 to 4.23 | 0.61 | 0.23 | 0.963 | I 68% |
| 100 | 4.20 to 4.26 | 0.52 | 0.09 | 0.963 | I 74% |
| 101 | 4.24 to 4.33 | 0.87 | 0.07 | 0.962 | I 68% |
| 102 | 4.35 to 4.45 | 0.80 | 0.10 | 0.960 | Cu 50% |
| 103 | 4.40 to 4.49 | 0.77 | 0.05 | 0.959 | Cu 50% |
| 104 | 4.52 to 4.58 | 0.49 | 0.15 | 0.957 | I 70% |
| 105 | 4.55 to 4.60 | 0.41 | 0.14 | 0.956 | I 80% |
| 106 | 4.58 to 4.65 | 0.49 | 0.08 | 0.956 | I 75% |
| 107 | 4.59 to 4.71 | 0.56 | 0.12 | 0.955 | I 60% |
| 108 | 4.63 to 4.74 | 0.41 | 0.11 | 0.955 | I 74% |
| 109 | 4.66 to 4.81 | 0.44 | 0.17 | 0.954 | I 67% |
| 110 | 5.67 to 5.71 | 0.19 | 0.01 | 0.934 | Au 52% |
| 111 | 5.71 to 5.74 | 0.23 | 0.01 | 0.933 | Au 55% |
| 112 | 6.09 to 6.13 | 0.24 | 0.01 | 0.924 | Au 54% |
| 113 | 6.19 to 6.20 | 0.24 | 0.01 | 0.922 | Au 51% |
| 114 | 6.26 to 6.26 | 0.29 | 0.01 | 0.921 | Au 56% |

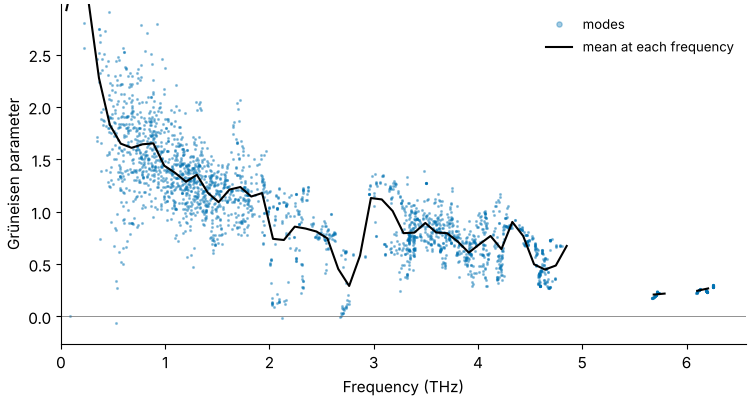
The volume Grüneisen parameters of 2,500 modes of F1-1 picked at random from the mesh, of which 19 lie outside the plot. A positive one softens as the crystal swells. Modes with a negative one hold 0.1% of the heat capacity at 300 K.

#### Expansion to first order

Warming at a fixed cell builds up a thermal pressure, positive in compression, whose slope with temperature is Σ c·γᵢ/V over the modes, where c is a mode's heat capacity. Letting the cell yield turns that into α = S·Σ c·γ/V. At 300 K, Cv = 2.9485 k per atom and V = 36.535 Å³ per atom, so Cv/V = 1.1142 MPa/K.

| Direction | γ, weighted by heat capacity | Thermal pressure's slope (MPa/K) | α (10⁻⁶/K) |
| --- | --- | --- | --- |
| xx | 1.255 | 1.398 | 28.44 |
| yy | 1.006 | 1.121 | 32.82 |
| zz | 1.001 | 1.115 | 21.39 |
| yz | −0.008 | −0.009 | 19.20 |
| xz | 0.002 | 0.003 | −10.59 |
| xy | 0.086 | 0.096 | 18.02 |

The first three add up to a volume coefficient of 82.7×10⁻⁶/K, and the shears are engineering strains. The tensor's principal values are 11.0, 30.5, 41.2×10⁻⁶/K. Zero-point motion alone swells the static cell by 0.35% in volume. The heat capacity at constant pressure adds T·V·α·C·α, which is 0.0809 k per atom at 300 K.

| T (K) | γ = αBV/Cv | α along a (10⁻⁶/K) | along b | along c | α volume | Volume over the static one (%) | Cp (J/(K mol of atoms)) |
| --- | --- | --- | --- | --- | --- | --- | --- |
| 30 | 1.395 | 14.51 | 25.55 | 13.08 | 50.32 | 0.433 | 11.313 |
| 40 | 1.300 | 17.92 | 27.84 | 15.75 | 58.51 | 0.487 | 14.128 |
| 50 | 1.235 | 20.45 | 29.28 | 17.65 | 64.30 | 0.549 | 16.360 |
| 75 | 1.147 | 24.18 | 31.24 | 20.45 | 72.74 | 0.721 | 19.976 |
| 100 | 1.108 | 25.96 | 32.18 | 21.82 | 76.81 | 0.909 | 21.893 |
| 125 | 1.087 | 26.90 | 32.69 | 22.57 | 79.00 | 1.104 | 22.987 |
| 150 | 1.076 | 27.44 | 32.99 | 23.01 | 80.29 | 1.303 | 23.667 |
| 200 | 1.064 | 28.01 | 33.32 | 23.48 | 81.64 | 1.708 | 24.449 |
| 250 | 1.058 | 28.29 | 33.47 | 23.70 | 82.29 | 2.118 | 24.891 |
| 300 | 1.055 | 28.44 | 33.56 | 23.83 | 82.66 | 2.531 | 25.188 |
| 350 | 1.053 | 28.53 | 33.61 | 23.91 | 82.88 | 2.945 | 25.415 |
| 400 | 1.052 | 28.59 | 33.65 | 23.96 | 83.03 | 3.360 | 25.604 |
| 450 | 1.051 | 28.63 | 33.67 | 23.99 | 83.13 | 3.775 | 25.770 |
| 500 | 1.050 | 28.66 | 33.69 | 24.02 | 83.20 | 4.191 | 25.921 |
| 600 | 1.049 | 28.70 | 33.71 | 24.05 | 83.29 | 5.023 | 26.198 |

Under 30 K the mesh is too coarse for the few modes that count. By 700 K the strain from warming has passed 1.7% in the mean or 3% in one direction, and a theory of first order gives no value.

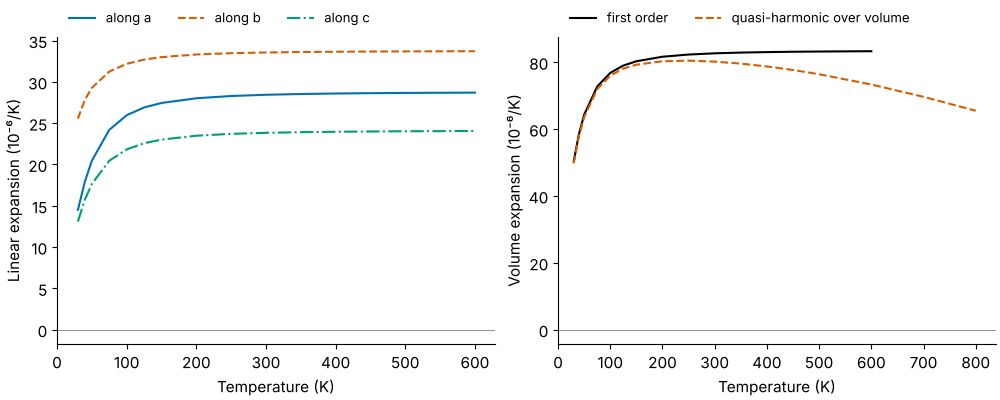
The coefficients of thermal expansion of F1-1, along the conventional cell's axes to first order (left) and of its volume (right). The first-order curves end before the strain from warming passes 1.7% in the mean or 3% in one direction. The quasi-harmonic curve ends where its least free energy leaves the volumes in the fit, or at 1,000 K.

#### The quasi-harmonic approximation over volume

At each of these volumes the cell's shape and the atoms were relaxed in the static potential, and the phonons were calculated again. Energies are in meV per atom, the static one being measured from the static minimum.

| Change (%) | Volume (Å³/atom) | Static energy | Static pressure (GPa) | Lowest mode (THz) | Mean (THz) | Phonons' free energy at 0 K | 300 K | 600 K | 900 K | In the fit |
| --- | --- | --- | --- | --- | --- | --- | --- | --- | --- | --- |
| −3.5 | 35.256 | 2.26 | 0.599 | 0.08 | 2.485 | 15.41 | −88.63 | −285.82 | −523.35 | yes |
| −2.0 | 35.804 | 0.70 | 0.317 | 0.08 | 2.452 | 15.21 | −89.89 | −288.31 | −527.08 | yes |
| −1.0 | 36.170 | 0.17 | 0.150 | 0.08 | 2.431 | 15.08 | −90.76 | −290.03 | −529.66 | yes |
| 0.0 | 36.535 | 0.00 | 0.000 | 0.07 | 2.412 | 14.96 | −91.57 | −291.64 | −532.06 | yes |
| 1.0 | 36.900 | 0.16 | −0.134 | 0.07 | 2.394 | 14.85 | −92.39 | −293.27 | −534.51 | yes |
| 2.0 | 37.266 | 0.60 | −0.251 | 0.07 | 2.378 | 14.75 | −93.19 | −294.85 | −536.87 | yes |
| 3.5 | 37.814 | 1.70 | −0.386 | 0.06 | 2.357 | 14.62 | −94.27 | −296.98 | −540.05 | yes |
| 5.0 | 38.362 | 3.20 | −0.492 | 0.05 | 2.342 | 14.53 | −94.91 | −298.25 | −541.95 | yes |
| 7.0 | 39.093 | 5.74 | −0.614 | 0.04 | 2.320 | 14.39 | −96.06 | −300.54 | −545.36 | yes |
| 9.5 | 40.006 | 9.54 | −0.710 | 0.04i | 2.298 | 14.26 | −97.34 | −303.00 | −548.98 | no |

Modes that are imaginary or under 0.1 THz are left out of the sums, and take their entropy with them. So the fit uses the longest run of volumes round the static one in which a real lowest mode keeps a third of its frequency, the share that is left out changes by under 0.05%, the cell relaxed, and the results lie on smooth curves.

The static energy is fitted by a third-order Birch–Murnaghan curve, which gives the calculated pressures within 0.02 GPa, and the phonons' free energy by a parabola, which misses it at 300 K by at most 0.143 meV per atom. Their sum F is least at the equilibrium volume. There B = V·∂²F/∂V², α = (∂s/∂V)/B with s the entropy, and Cp = Cv + T·V·B·α².

| T (K) | Volume (Å³/atom) | B (GPa) | α volume (10⁻⁶/K) | The same to first order | Cp (J/(K mol of atoms)) |
| --- | --- | --- | --- | --- | --- |
| 0 | 36.6594 | 13.8 | 0.0 | 0.0 | 0.000 |
| 50 | 36.7294 | 13.5 | 63.6 | 64.3 | 16.390 |
| 75 | 36.7927 | 13.4 | 71.9 | 72.7 | 19.994 |
| 100 | 36.8608 | 13.2 | 76.0 | 76.8 | 21.897 |
| 125 | 36.9318 | 13.1 | 78.1 | 79.0 | 22.977 |
| 150 | 37.0047 | 12.9 | 79.3 | 80.3 | 23.641 |
| 200 | 37.1524 | 12.6 | 80.3 | 81.6 | 24.390 |
| 250 | 37.3029 | 12.3 | 80.5 | 82.3 | 24.795 |
| 300 | 37.4526 | 12.1 | 80.2 | 82.7 | 25.050 |
| 350 | 37.6022 | 11.9 | 79.6 | 82.9 | 25.228 |
| 400 | 37.7518 | 11.6 | 78.7 | 83.0 | 25.360 |
| 450 | 37.8995 | 11.5 | 77.7 | 83.1 | 25.462 |
| 500 | 38.0462 | 11.3 | 76.4 | 83.2 | 25.542 |
| 600 | 38.3320 | 11.1 | 73.3 | 83.3 | 25.654 |
| 700 | 38.6072 | 10.9 | 69.6 | none | 25.718 |
| 800 | 38.8691 | 10.8 | 65.5 | none | 25.745 |

By 900 K the least free energy has left the volumes in the fit, and no value is given.

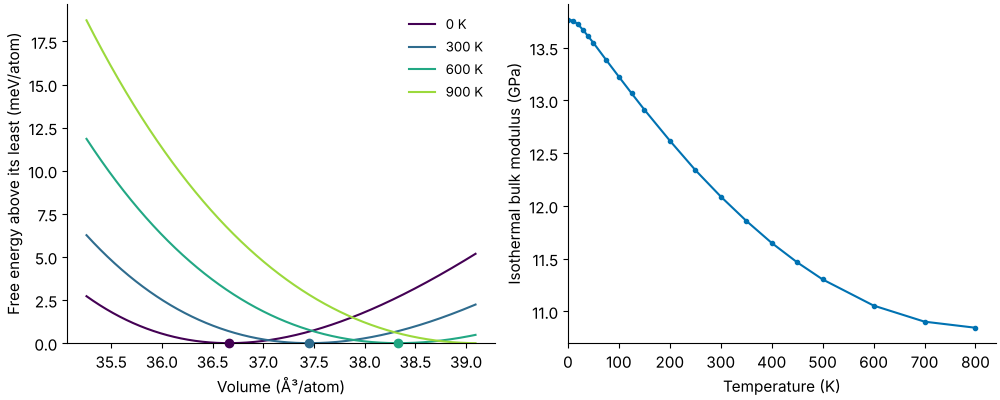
The fitted quasi-harmonic free energy of F1-1 against volume, each curve measured from its own lowest value, with a dot on each minimum that lies inside the range (left). The bulk modulus is the curvature at the minimum (right).

#### Error bars

The first-order calculation was repeated with a supercell of 152 atoms, a mesh of 14×4×2 and strains of ±1.0%. Its lowest mode is 0.13 THz. At 300 K the two runs give the following.

| Run | α along a (10⁻⁶/K) | along b | along c | α volume | γ = αBV/Cv | Static B (GPa) | Cp (J/(K mol of atoms)) | Entropy (J/(K mol of atoms)) |
| --- | --- | --- | --- | --- | --- | --- | --- | --- |
| Main | 28.44 | 33.56 | 23.83 | 82.66 | 1.05 | 14.22 | 25.19 | 54.82 |
| Repeated | 26.82 | 32.47 | 28.38 | 83.75 | 1.07 | 14.22 | 25.20 | 54.85 |

The fit over volume was repeated without an outer volume.

| Fit | B (GPa) | α volume (10⁻⁶/K) |
| --- | --- | --- |
| All volumes | 12.09 | 80.17 |
| Without the smallest | 12.45 | 78.42 |
| Without the largest | 12.08 | 80.00 |

| Value | Source | Arithmetic | Change |
| --- | --- | --- | --- |
| Volume expansion, first order (10⁻⁶/K) | supercell, mesh and strain | 83.75 − 82.66 | 1.09 |
| Volume expansion, first order (10⁻⁶/K) | the two theories | 80.17 − 82.66 | −2.49 |
| Volume expansion, quasi-harmonic over volume (10⁻⁶/K) | the two theories | 82.66 − 80.17 | 2.49 |
| Volume expansion, quasi-harmonic over volume (10⁻⁶/K) | the fit's range | 78.42 − 80.17 | −1.75 |
| Grüneisen parameter, αBV/Cv | supercell, mesh and strain | 1.07 − 1.05 | 0.02 |
| Grüneisen parameter, αBV/Cv | the two theories | −2.49 × 0.0128, which is BV/Cv in 10⁶ K | −0.03 |
| Cp (J/(K mol of atoms)) | supercell, mesh and strain | 25.20 − 25.19 | 0.01 |
| Cp (J/(K mol of atoms)) | the expansion's bar | 2 × 2.72/82.66 × 0.67, which is Cp − Cv | 0.04 |
| Vibrational entropy (J/(K mol of atoms)) | supercell, mesh and strain | 54.85 − 54.82 | 0.03 |
| Static bulk modulus (GPa) | supercell, mesh and strain | 14.22 − 14.22 | 0.00 |
| Bulk modulus, quasi-harmonic over volume (GPa) | the fit's range | 12.45 − 12.09 | 0.36 |

A value's bar is the root of the sum of the squares of its changes, and at least one in the last place that is printed.

### The polymorph's values

| At 300 K | Value | Error bar | The bar covers |
| --- | --- | --- | --- |
| Volume expansion, first order (10⁻⁶/K) | 82.7 | ±2.7 | supercell, mesh and strain; the two theories |
| Volume expansion, quasi-harmonic over volume (10⁻⁶/K) | 80.2 | ±3.0 | the two theories; the fit's range |
| Grüneisen parameter, αBV/Cv | 1.05 | ±0.04 | supercell, mesh and strain; the two theories |
| Cp (J/(K mol of atoms)) | 25.19 | ±0.04 | supercell, mesh and strain; the expansion's bar |
| Vibrational entropy (J/(K mol of atoms)) | 54.82 | ±0.03 | supercell, mesh and strain |
| Static bulk modulus (GPa) | 14.2 | ±0.1 | supercell, mesh and strain |
| Bulk modulus, quasi-harmonic over volume (GPa) | 12.1 | ±0.4 | the fit's range |
| Cp (J/(g K)) | 0.179 | ±0.001 | supercell, mesh and strain; the expansion's bar |
| Debye temperature of the hot limit, from the mean square frequency (K) | 177 | not calculated | nothing |

The linear expansion of F1-1 at 300 K, to first order and in 10⁻⁶/K, is:

| Run | Along a | Along b | Along c | Least principal value | Middle | Greatest |
| --- | --- | --- | --- | --- | --- | --- |
| Main | 28.4 | 33.6 | 23.8 | 11.0 | 30.5 | 41.2 |
| Repeated with other settings | 26.8 | 32.5 | 28.4 | 11.4 | 29.4 | 43.0 |

As a test, six supercells were drawn from the harmonic phonons' own distribution of displacements, with zero-point motion. This is the rms force that the harmonic constants miss in them, as a share of the whole, at the first of 100, 300 and 600 K where it passes 40%. A large share need not shift an element's mean frequency much.

| T (K) | All atoms of F1-1 | Cu | Sr | I | Au | Hg |
| --- | --- | --- | --- | --- | --- | --- |
| 300 | 43% | 45% | 41% | 40% | 43% | 54% |

No bar covers anharmonicity beyond the quasi-harmonic level or the functional's error. In F1-1 43% of the rms force at 300 K isn't harmonic, so its values at that temperature and above are rough. No separate long-range electric term is added to the phonons, so the splitting of longitudinal from transverse optical modes is missing at Γ and rough near it. Values above room temperature assume that the phase survives.

## Thermal conductivity of the lattice of polymorph F1-1

The phonons here are calculated in the learned interatomic potential that was used for the structure search.

Phonons carry heat in two ways. Each mode travels as a particle until it is scattered, which gives κ = Σ c·v·v·τ/V from its heat capacity c, group velocity v and lifetime τ. Where branches lie closer together than their widths, heat also passes between them like a wave. That second part, the coherence, comes from the terms of the Green–Kubo formula that join two different branches at one wave vector, each weighted by a Lorentzian of their difference in frequency with the sum of their widths. It is negligible in simple crystals, but its share grows with temperature, and it can dominate in large or soft cells. Both need the modes' widths, and so the cubic part of the energy.

### Polymorph F1-1

The structure (38 atoms in the primitive cell) is at rest in the potential, and its harmonic constants come from a supercell of 228 atoms.

#### How anharmonic it is

Six supercells were drawn at each temperature from the harmonic phonons' own distribution of displacements, with zero-point motion and without modes under 0.3 THz. The measure is the rms of the force that the harmonic constants miss, over the rms of the whole force. Perturbation theory is taken here to be rough where that passes 0.4.

| T (K) | All atoms | Cu | Sr | I | Au | Hg |
| --- | --- | --- | --- | --- | --- | --- |
| 100 | 0.218 | 0.261 | 0.202 | 0.211 | 0.180 | 0.287 |
| 300 | 0.434 | 0.452 | 0.414 | 0.401 | 0.432 | 0.537 |
| 600 | 0.562 | 0.656 | 0.578 | 0.524 | 0.538 | 0.664 |

#### Third-order force constants

Each atom of the primitive cell was moved by ±0.03 Å along each axis, together with each atom within 6.79 Å of it, in a supercell of 152 atoms. That took 47,520 supercells. From the force F on a third atom, Φ = −[F(+,+) − F(+,−) − F(−,+) + F(−,−)]/(4h²), where h is the step. The constants were kept for the 22,190 ordered sets of three atoms, the first in the primitive cell, that all lie within that range of one another. They should not depend on the order of the three, and averaging over the orders changed them by 0.86%. They should also sum to zero over any one atom, since moving the whole crystal costs nothing. The cut-off breaks that rule slightly, and restoring it changed them by 1.24%.

#### Widths

A mode decays into two others, or merges with one, at a rate given by the golden rule, and its width is that rate over 2π. The sum runs over a mesh of 144 wave vectors, of which 74 are distinct, with tetrahedra for the conservation of energy. Natural isotopes add a width that doesn't depend on temperature. Widths here are full widths in THz, and a lifetime is τ = 1/(2π × width). These are the optical modes at Γ. The rule fails for a mode that is wider than its frequency, and overstates the isotopes' width in a flat branch. No separate long-range electric term is added to the phonons, so the splitting of longitudinal from transverse optical modes is missing at Γ and rough near it.

| Mode | THz | Width at 100 K | 300 K | 600 K | From isotopes | Lifetime at 300 K (ps) |
| --- | --- | --- | --- | --- | --- | --- |
| 4 | 0.26 | 0.0121 | 0.0368 | 0.0738 | 0.0000 | 4.32 |
| 5 | 0.30 | 0.0239 | 0.0738 | 0.1481 | 0.0000 | 2.16 |
| 6 | 0.36 | 0.0081 | 0.0252 | 0.0505 | 0.0000 | 6.32 |
| 7 | 0.37 | 0.0122 | 0.0376 | 0.0754 | 0.0000 | 4.23 |
| 8 | 0.44 | 0.0107 | 0.0334 | 0.0671 | 0.0000 | 4.76 |
| 9 | 0.46 | 0.0118 | 0.0375 | 0.0754 | 0.0000 | 4.24 |
| 10 | 0.46 | 0.0135 | 0.0414 | 0.0830 | 0.0000 | 3.84 |
| 11 | 0.50 | 0.0086 | 0.0267 | 0.0536 | 0.0000 | 5.96 |
| 12 | 0.51 | 0.0145 | 0.0452 | 0.0908 | 0.0000 | 3.52 |
| 13 | 0.54 | 0.0166 | 0.0512 | 0.1028 | 0.0000 | 3.11 |
| 14 | 0.55 | 0.0156 | 0.0481 | 0.0965 | 0.0000 | 3.31 |
| 15 | 0.56 | 0.0124 | 0.0383 | 0.0769 | 0.0000 | 4.15 |
| 16 | 0.59 | 0.0206 | 0.0632 | 0.1267 | 0.0000 | 2.52 |
| 17 | 0.61 | 0.0138 | 0.0427 | 0.0856 | 0.0000 | 3.73 |
| 18 | 0.64 | 0.0113 | 0.0350 | 0.0701 | 0.0000 | 4.55 |
| 19 | 0.66 | 0.0262 | 0.0803 | 0.1610 | 0.0000 | 1.98 |
| 20 | 0.68 | 0.0133 | 0.0411 | 0.0824 | 0.0000 | 3.87 |
| 21 | 0.71 | 0.0161 | 0.0494 | 0.0991 | 0.0000 | 3.22 |
| 22 | 0.73 | 0.0133 | 0.0413 | 0.0829 | 0.0000 | 3.85 |
| 23 | 0.74 | 0.0213 | 0.0655 | 0.1313 | 0.0000 | 2.43 |
| 24 | 0.77 | 0.0161 | 0.0498 | 0.0999 | 0.0000 | 3.20 |
| 25 | 0.82 | 0.0179 | 0.0546 | 0.1094 | 0.0000 | 2.91 |
| 26 | 0.83 | 0.0284 | 0.0866 | 0.1735 | 0.0000 | 1.84 |
| 27 | 0.84 | 0.0177 | 0.0542 | 0.1087 | 0.0000 | 2.93 |
| 28 | 0.88 | 0.0200 | 0.0614 | 0.1231 | 0.0000 | 2.59 |
| 29 | 0.92 | 0.0261 | 0.0797 | 0.1598 | 0.0000 | 2.00 |
| 30 | 0.94 | 0.0132 | 0.0409 | 0.0820 | 0.0000 | 3.89 |
| 31 | 0.97 | 0.0258 | 0.0789 | 0.1581 | 0.0000 | 2.02 |
| 32 | 1.00 | 0.0224 | 0.0683 | 0.1367 | 0.0000 | 2.33 |
| 33 | 1.03 | 0.0189 | 0.0584 | 0.1171 | 0.0000 | 2.72 |
| 34 | 1.04 | 0.0226 | 0.0694 | 0.1390 | 0.0000 | 2.29 |
| 35 | 1.07 | 0.0365 | 0.1109 | 0.2220 | 0.0000 | 1.44 |
| 36 | 1.10 | 0.0219 | 0.0672 | 0.1348 | 0.0000 | 2.37 |
| 37 | 1.13 | 0.0174 | 0.0545 | 0.1095 | 0.0000 | 2.92 |
| 38 | 1.14 | 0.0365 | 0.1108 | 0.2220 | 0.0000 | 1.44 |
| 39 | 1.16 | 0.0209 | 0.0646 | 0.1297 | 0.0000 | 2.46 |
| 40 | 1.20 | 0.0321 | 0.0972 | 0.1946 | 0.0000 | 1.64 |
| 41 | 1.22 | 0.0175 | 0.0548 | 0.1101 | 0.0001 | 2.90 |
| 42 | 1.23 | 0.0227 | 0.0696 | 0.1394 | 0.0000 | 2.29 |
| 43 | 1.30 | 0.0343 | 0.1042 | 0.2087 | 0.0000 | 1.53 |
| 44 | 1.34 | 0.0410 | 0.1240 | 0.2482 | 0.0000 | 1.28 |
| 45 | 1.36 | 0.0263 | 0.0800 | 0.1603 | 0.0000 | 1.99 |
| 46 | 1.40 | 0.0379 | 0.1144 | 0.2290 | 0.0000 | 1.39 |
| 47 | 1.42 | 0.0278 | 0.0842 | 0.1685 | 0.0000 | 1.89 |
| 48 | 1.44 | 0.0239 | 0.0728 | 0.1457 | 0.0002 | 2.18 |
| 49 | 1.45 | 0.0300 | 0.0907 | 0.1815 | 0.0000 | 1.76 |
| 50 | 1.49 | 0.0306 | 0.0924 | 0.1849 | 0.0000 | 1.72 |
| 51 | 1.53 | 0.0302 | 0.0916 | 0.1835 | 0.0000 | 1.74 |
| 52 | 1.56 | 0.0295 | 0.0893 | 0.1788 | 0.0000 | 1.78 |
| 53 | 1.60 | 0.0536 | 0.1620 | 0.3242 | 0.0000 | 0.983 |
| 54 | 1.69 | 0.0425 | 0.1299 | 0.2602 | 0.0000 | 1.23 |
| 55 | 1.70 | 0.0397 | 0.1215 | 0.2435 | 0.0000 | 1.31 |
| 56 | 1.74 | 0.0821 | 0.2486 | 0.4976 | 0.0000 | 0.640 |
| 57 | 1.77 | 0.0374 | 0.1144 | 0.2293 | 0.0001 | 1.39 |
| 58 | 1.78 | 0.0427 | 0.1310 | 0.2627 | 0.0000 | 1.21 |
| 59 | 1.82 | 0.0311 | 0.0971 | 0.1949 | 0.0000 | 1.64 |
| 60 | 1.84 | 0.0445 | 0.1384 | 0.2777 | 0.0000 | 1.15 |
| 61 | 1.93 | 0.0283 | 0.0873 | 0.1750 | 0.0000 | 1.82 |
| 62 | 1.94 | 0.0407 | 0.1228 | 0.2457 | 0.0000 | 1.30 |
| 63 | 2.01 | 0.0420 | 0.1267 | 0.2536 | 0.0000 | 1.26 |
| 64 | 2.32 | 0.1372 | 0.4165 | 0.8341 | 0.0000 | 0.382 |
| 65 | 2.54 | 0.1183 | 0.3552 | 0.7104 | 0.0000 | 0.448 |
| 66 | 2.57 | 0.0500 | 0.1510 | 0.3021 | 0.0000 | 1.05 |
| 67 | 2.64 | 0.1390 | 0.4157 | 0.8313 | 0.0000 | 0.383 |
| 68 | 2.67 | 0.1413 | 0.4232 | 0.8464 | 0.0000 | 0.376 |
| 69 | 2.71 | 0.2085 | 0.6328 | 1.2672 | 0.0000 | 0.251 |
| 70 | 2.96 | 0.0559 | 0.1749 | 0.3512 | 0.0094 | 0.864 |
| 71 | 3.02 | 0.0720 | 0.2219 | 0.4450 | 0.0012 | 0.713 |
| 72 | 3.11 | 0.1928 | 0.6022 | 1.2092 | 0.0001 | 0.264 |
| 73 | 3.15 | 0.1547 | 0.4819 | 0.9673 | 0.0001 | 0.330 |
| 74 | 3.18 | 0.1212 | 0.3783 | 0.7596 | 0.0001 | 0.421 |
| 75 | 3.21 | 0.1747 | 0.5431 | 1.0900 | 0.0001 | 0.293 |
| 76 | 3.25 | 0.1538 | 0.4639 | 0.9284 | 0.0000 | 0.343 |
| 77 | 3.31 | 0.0781 | 0.2407 | 0.4828 | 0.0002 | 0.661 |
| 78 | 3.34 | 0.0510 | 0.1553 | 0.3111 | 0.0001 | 1.02 |
| 79 | 3.38 | 0.0586 | 0.1824 | 0.3661 | 0.0003 | 0.871 |
| 80 | 3.44 | 0.0564 | 0.1715 | 0.3436 | 0.0006 | 0.925 |
| 81 | 3.46 | 0.0443 | 0.1347 | 0.2698 | 0.0003 | 1.18 |
| 82 | 3.47 | 0.0386 | 0.1176 | 0.2355 | 0.0002 | 1.35 |
| 83 | 3.51 | 0.0640 | 0.1940 | 0.3885 | 0.0005 | 0.818 |
| 84 | 3.52 | 0.0600 | 0.1819 | 0.3643 | 0.0003 | 0.874 |
| 85 | 3.54 | 0.0570 | 0.1710 | 0.3421 | 0.0005 | 0.928 |
| 86 | 3.56 | 0.0523 | 0.1571 | 0.3143 | 0.0004 | 1.01 |
| 87 | 3.58 | 0.0543 | 0.1647 | 0.3298 | 0.0009 | 0.961 |
| 88 | 3.59 | 0.0673 | 0.1997 | 0.3990 | 0.0003 | 0.796 |
| 89 | 3.61 | 0.0623 | 0.1883 | 0.3770 | 0.0008 | 0.841 |
| 90 | 3.76 | 0.0599 | 0.1765 | 0.3525 | 0.0011 | 0.896 |
| 91 | 3.79 | 0.0613 | 0.1801 | 0.3596 | 0.0011 | 0.878 |
| 92 | 3.86 | 0.0818 | 0.2382 | 0.4750 | 0.0002 | 0.667 |
| 93 | 3.89 | 0.1277 | 0.3721 | 0.7420 | 0.0002 | 0.427 |
| 94 | 3.92 | 0.0733 | 0.2141 | 0.4271 | 0.0012 | 0.739 |
| 95 | 3.94 | 0.0644 | 0.1873 | 0.3735 | 0.0002 | 0.849 |
| 96 | 3.97 | 0.1316 | 0.3830 | 0.7637 | 0.0008 | 0.415 |
| 97 | 4.06 | 0.0908 | 0.2627 | 0.5236 | 0.0013 | 0.603 |
| 98 | 4.18 | 0.0575 | 0.1701 | 0.3397 | 0.0003 | 0.934 |
| 99 | 4.23 | 0.1058 | 0.3051 | 0.6077 | 0.0020 | 0.518 |
| 100 | 4.24 | 0.0826 | 0.2384 | 0.4750 | 0.0018 | 0.662 |
| 101 | 4.33 | 0.0915 | 0.2635 | 0.5248 | 0.0000 | 0.604 |
| 102 | 4.45 | 0.1164 | 0.3300 | 0.6563 | 0.0181 | 0.457 |
| 103 | 4.48 | 0.0907 | 0.2570 | 0.5112 | 0.0193 | 0.576 |
| 104 | 4.56 | 0.0613 | 0.1759 | 0.3502 | 0.0083 | 0.864 |
| 105 | 4.59 | 0.0298 | 0.0864 | 0.1721 | 0.0007 | 1.83 |
| 106 | 4.63 | 0.0504 | 0.1428 | 0.2840 | 0.0008 | 1.11 |
| 107 | 4.65 | 0.0580 | 0.1640 | 0.3260 | 0.0009 | 0.966 |
| 108 | 4.67 | 0.0471 | 0.1331 | 0.2647 | 0.0008 | 1.19 |
| 109 | 4.67 | 0.0437 | 0.1247 | 0.2481 | 0.0015 | 1.26 |
| 110 | 5.67 | 0.0137 | 0.0392 | 0.0781 | 0.0000 | 4.06 |
| 111 | 5.74 | 0.0068 | 0.0190 | 0.0377 | 0.0000 | 8.39 |
| 112 | 6.10 | 0.0066 | 0.0177 | 0.0350 | 0.0000 | 9.00 |
| 113 | 6.20 | 0.0088 | 0.0242 | 0.0480 | 0.0000 | 6.57 |
| 114 | 6.26 | 0.0035 | 0.0095 | 0.0188 | 0.0000 | 16.7 |

Over the whole mesh at 300 K, with the branches numbered by frequency and the means weighted by heat capacity:

| Branch | Mean THz | Heat capacity (kJ/(m³ K)) | Mean speed (km/s) | Mean width (THz) | Particle conductivity (mW/(m K)) |
| --- | --- | --- | --- | --- | --- |
| 1 | 0.35 | 9.9 | 0.401 | 0.0758 | 4.4 |
| 2 | 0.43 | 9.9 | 0.477 | 0.0450 | 7.5 |
| 3 | 0.47 | 9.9 | 0.367 | 0.0457 | 2.6 |
| 4 | 0.51 | 9.9 | 0.364 | 0.0471 | 2.7 |
| 5 | 0.54 | 9.9 | 0.343 | 0.0444 | 2.5 |
| 6 | 0.57 | 9.9 | 0.315 | 0.0404 | 2.1 |
| 7 | 0.60 | 9.9 | 0.328 | 0.0454 | 1.9 |
| 8 | 0.63 | 9.9 | 0.299 | 0.0473 | 1.7 |
| 9 | 0.65 | 9.9 | 0.296 | 0.0469 | 1.6 |
| 10 | 0.67 | 9.9 | 0.294 | 0.0521 | 1.5 |
| 11 | 0.69 | 9.9 | 0.297 | 0.0524 | 1.6 |
| 12 | 0.71 | 9.9 | 0.300 | 0.0517 | 1.4 |
| 13 | 0.74 | 9.9 | 0.303 | 0.0526 | 1.4 |
| 14 | 0.76 | 9.9 | 0.305 | 0.0566 | 1.3 |
| 15 | 0.78 | 9.9 | 0.310 | 0.0541 | 1.4 |
| 16 | 0.80 | 9.9 | 0.331 | 0.0548 | 1.8 |
| 17 | 0.82 | 9.9 | 0.321 | 0.0569 | 1.6 |
| 18 | 0.84 | 9.9 | 0.299 | 0.0538 | 1.4 |
| 19 | 0.86 | 9.9 | 0.321 | 0.0569 | 1.3 |
| 20 | 0.89 | 9.9 | 0.316 | 0.0561 | 1.4 |
| 21 | 0.91 | 9.9 | 0.304 | 0.0556 | 1.1 |
| 22 | 0.93 | 9.9 | 0.324 | 0.0584 | 1.3 |
| 23 | 0.95 | 9.9 | 0.326 | 0.0599 | 1.3 |
| 24 | 0.96 | 9.9 | 0.313 | 0.0601 | 1.1 |
| 25 | 0.99 | 9.9 | 0.323 | 0.0648 | 1.2 |
| 26 | 1.01 | 9.9 | 0.312 | 0.0679 | 1.1 |
| 27 | 1.03 | 9.9 | 0.321 | 0.0723 | 1.1 |
| 28 | 1.05 | 9.9 | 0.276 | 0.0758 | 0.8 |
| 29 | 1.07 | 9.9 | 0.304 | 0.0800 | 0.9 |
| 30 | 1.10 | 9.9 | 0.282 | 0.0758 | 0.8 |
| 31 | 1.12 | 9.9 | 0.273 | 0.0754 | 0.8 |
| 32 | 1.14 | 9.9 | 0.296 | 0.0796 | 0.9 |
| 33 | 1.16 | 9.9 | 0.260 | 0.0750 | 0.7 |
| 34 | 1.18 | 9.9 | 0.277 | 0.0735 | 0.8 |
| 35 | 1.20 | 9.9 | 0.223 | 0.0804 | 0.4 |
| 36 | 1.22 | 9.9 | 0.233 | 0.0815 | 0.5 |
| 37 | 1.24 | 9.9 | 0.260 | 0.0810 | 0.6 |
| 38 | 1.26 | 9.9 | 0.197 | 0.0797 | 0.3 |
| 39 | 1.28 | 9.9 | 0.207 | 0.0861 | 0.3 |
| 40 | 1.31 | 9.9 | 0.204 | 0.0878 | 0.3 |
| 41 | 1.34 | 9.9 | 0.200 | 0.0888 | 0.3 |
| 42 | 1.36 | 9.9 | 0.211 | 0.0915 | 0.4 |
| 43 | 1.39 | 9.9 | 0.179 | 0.1101 | 0.2 |
| 44 | 1.42 | 9.9 | 0.171 | 0.0949 | 0.2 |
| 45 | 1.46 | 9.9 | 0.189 | 0.0788 | 0.3 |
| 46 | 1.49 | 9.9 | 0.213 | 0.0830 | 0.3 |
| 47 | 1.52 | 9.9 | 0.207 | 0.0862 | 0.3 |
| 48 | 1.55 | 9.9 | 0.208 | 0.0928 | 0.3 |
| 49 | 1.58 | 9.9 | 0.214 | 0.1060 | 0.3 |
| 50 | 1.64 | 9.9 | 0.269 | 0.1089 | 1.0 |
| 51 | 1.66 | 9.9 | 0.230 | 0.1343 | 0.5 |
| 52 | 1.68 | 9.9 | 0.223 | 0.0879 | 0.5 |
| 53 | 1.72 | 9.9 | 0.224 | 0.1082 | 0.4 |
| 54 | 1.77 | 9.9 | 0.219 | 0.1148 | 0.4 |
| 55 | 1.80 | 9.9 | 0.223 | 0.1546 | 0.5 |
| 56 | 1.83 | 9.9 | 0.200 | 0.1611 | 0.4 |
| 57 | 1.89 | 9.9 | 0.334 | 0.1317 | 1.1 |
| 58 | 1.97 | 9.9 | 0.367 | 0.1259 | 1.1 |
| 59 | 2.04 | 9.9 | 0.306 | 0.0982 | 0.7 |
| 60 | 2.07 | 9.9 | 0.308 | 0.1134 | 0.8 |
| 61 | 2.12 | 9.8 | 0.252 | 0.1897 | 0.5 |
| 62 | 2.16 | 9.8 | 0.369 | 0.1595 | 1.3 |
| 63 | 2.20 | 9.8 | 0.261 | 0.1258 | 0.7 |
| 64 | 2.33 | 9.8 | 0.064 | 0.3074 | 0.0 |
| 65 | 2.47 | 9.8 | 0.141 | 0.1608 | 0.1 |
| 66 | 2.54 | 9.8 | 0.125 | 0.1539 | 0.1 |
| 67 | 2.58 | 9.8 | 0.108 | 0.4317 | 0.0 |
| 68 | 2.72 | 9.8 | 0.143 | 0.3275 | 0.0 |
| 69 | 2.97 | 9.8 | 0.276 | 0.2210 | 0.3 |
| 70 | 3.06 | 9.7 | 0.211 | 0.1758 | 0.2 |
| 71 | 3.10 | 9.7 | 0.232 | 0.2073 | 0.2 |
| 72 | 3.22 | 9.7 | 0.256 | 0.2761 | 0.2 |
| 73 | 3.27 | 9.7 | 0.168 | 0.2713 | 0.1 |
| 74 | 3.29 | 9.7 | 0.167 | 0.2919 | 0.1 |
| 75 | 3.31 | 9.7 | 0.138 | 0.3023 | 0.1 |
| 76 | 3.34 | 9.7 | 0.196 | 0.2379 | 0.1 |
| 77 | 3.37 | 9.7 | 0.116 | 0.2133 | 0.1 |
| 78 | 3.39 | 9.7 | 0.098 | 0.1804 | 0.0 |
| 79 | 3.46 | 9.7 | 0.176 | 0.1654 | 0.2 |
| 80 | 3.51 | 9.7 | 0.146 | 0.1642 | 0.1 |
| 81 | 3.53 | 9.7 | 0.141 | 0.1664 | 0.1 |
| 82 | 3.57 | 9.7 | 0.176 | 0.1890 | 0.2 |
| 83 | 3.60 | 9.7 | 0.230 | 0.1908 | 0.2 |
| 84 | 3.62 | 9.7 | 0.141 | 0.1938 | 0.1 |
| 85 | 3.65 | 9.7 | 0.188 | 0.1534 | 0.2 |
| 86 | 3.68 | 9.7 | 0.228 | 0.1769 | 0.3 |
| 87 | 3.70 | 9.7 | 0.194 | 0.2090 | 0.2 |
| 88 | 3.74 | 9.7 | 0.218 | 0.2419 | 0.2 |
| 89 | 3.79 | 9.6 | 0.242 | 0.1939 | 0.2 |
| 90 | 3.83 | 9.6 | 0.244 | 0.1949 | 0.2 |
| 91 | 3.86 | 9.6 | 0.143 | 0.1938 | 0.1 |
| 92 | 3.90 | 9.6 | 0.171 | 0.2234 | 0.1 |
| 93 | 3.95 | 9.6 | 0.143 | 0.2363 | 0.1 |
| 94 | 3.98 | 9.6 | 0.139 | 0.2110 | 0.1 |
| 95 | 4.00 | 9.6 | 0.122 | 0.2191 | 0.0 |
| 96 | 4.03 | 9.6 | 0.118 | 0.2516 | 0.1 |
| 97 | 4.07 | 9.6 | 0.146 | 0.2301 | 0.1 |
| 98 | 4.17 | 9.6 | 0.097 | 0.2590 | 0.0 |
| 99 | 4.20 | 9.6 | 0.070 | 0.2945 | 0.0 |
| 100 | 4.23 | 9.6 | 0.079 | 0.2469 | 0.0 |
| 101 | 4.27 | 9.6 | 0.118 | 0.3708 | 0.0 |
| 102 | 4.41 | 9.5 | 0.129 | 0.2518 | 0.1 |
| 103 | 4.45 | 9.5 | 0.114 | 0.2210 | 0.0 |
| 104 | 4.56 | 9.5 | 0.098 | 0.1644 | 0.1 |
| 105 | 4.58 | 9.5 | 0.098 | 0.1219 | 0.1 |
| 106 | 4.61 | 9.5 | 0.118 | 0.1538 | 0.1 |
| 107 | 4.64 | 9.5 | 0.137 | 0.1816 | 0.1 |
| 108 | 4.68 | 9.5 | 0.124 | 0.1332 | 0.1 |
| 109 | 4.71 | 9.5 | 0.122 | 0.1429 | 0.1 |
| 110 | 5.69 | 9.3 | 0.032 | 0.0368 | 0.0 |
| 111 | 5.72 | 9.3 | 0.021 | 0.0193 | 0.0 |
| 112 | 6.11 | 9.2 | 0.030 | 0.0232 | 0.0 |
| 113 | 6.19 | 9.2 | 0.006 | 0.0282 | 0.0 |
| 114 | 6.26 | 9.2 | 0.002 | 0.0104 | 0.0 |

The heat capacity comes to 1.11 MJ/(m³ K), and the last column to 0.0771 W/(m K). The mean mode moves at 0.22 km/s and has a width of 0.13 THz, against a mean spacing between branches of 6.26/114 = 0.055 THz. Weighted by the particle conductivity, the median speed is 0.53 km/s, the median lifetime 3.1 ps and the median mean free path 1.5 nm.

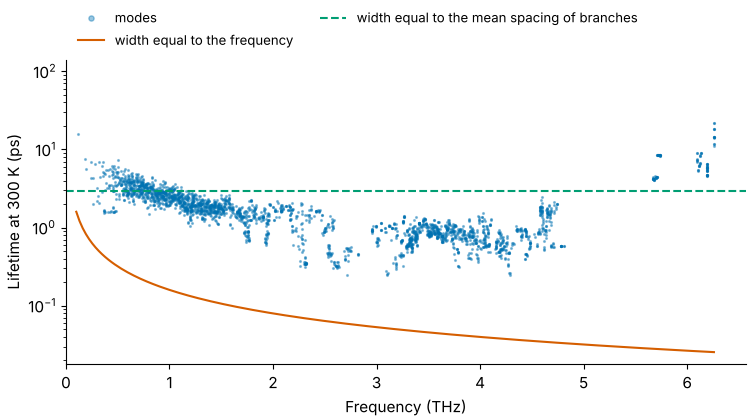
The lifetimes at 300 K of 2,500 modes of F1-1, picked at random from the mesh's distinct wave vectors. Modes below the dashed line overlap their neighbours, as do some above it where branches crowd. Below the solid line a mode would hardly oscillate, and none of those drawn lies there.

#### The conductivity

Conductivities are in W/(m K). x, y and z are the Cartesian axes in which the conventional cell's unit vectors are a = (1.000, 0.000, 0.000), b = (0.041, 0.999, 0.000), c = (0.038, 0.133, 0.990).

| T (K) | xx | yy | zz | yz | xz | xy | Mean as particles | Mean between branches | Mean in total | Width ÷ frequency, capped at 100%, mean by heat capacity |
| --- | --- | --- | --- | --- | --- | --- | --- | --- | --- | --- |
| 50 | 1.138 | 0.190 | 0.172 | −0.019 | 0.004 | −0.004 | 0.454 | 0.046 | 0.500 | 1.1% |
| 100 | 0.646 | 0.133 | 0.135 | −0.018 | 0.004 | 0.000 | 0.230 | 0.074 | 0.304 | 2.2% |
| 150 | 0.477 | 0.119 | 0.128 | −0.018 | 0.005 | 0.001 | 0.154 | 0.087 | 0.241 | 3.3% |
| 200 | 0.391 | 0.115 | 0.127 | −0.018 | 0.005 | 0.001 | 0.116 | 0.095 | 0.211 | 4.3% |
| 300 | 0.305 | 0.114 | 0.128 | −0.017 | 0.006 | 0.002 | 0.077 | 0.105 | 0.182 | 6.5% |
| 400 | 0.262 | 0.116 | 0.132 | −0.017 | 0.006 | 0.002 | 0.058 | 0.112 | 0.170 | 8.7% |
| 500 | 0.237 | 0.119 | 0.135 | −0.016 | 0.006 | 0.003 | 0.046 | 0.117 | 0.163 | 10.8% |
| 600 | 0.220 | 0.122 | 0.138 | −0.014 | 0.006 | 0.003 | 0.039 | 0.122 | 0.160 | 13.0% |
| 750 | 0.204 | 0.127 | 0.143 | −0.013 | 0.006 | 0.003 | 0.031 | 0.127 | 0.158 | 16.2% |
| 900 | 0.194 | 0.133 | 0.148 | −0.011 | 0.006 | 0.004 | 0.026 | 0.132 | 0.158 | 19.5% |

At 300 K the principal values are 0.102, 0.140 and 0.305, and the terms between branches give 58% of the mean. From 300 to 600 K the mean goes as T to the power −0.19, where particles with a classical heat capacity would give −1. The value at 50 K hangs on few modes, and is the least sure.

With the heat capacity C, the mean conductivity gives the diffusivity κ/C, which sets how fast a change of temperature spreads, and the effusivity √(κC), which sets how much heat a surface takes up.

| T (K) | κ (W/(m K)) | C (MJ/(m³ K)) | Diffusivity (mm²/s) | Effusivity (W √s/(m² K)) |
| --- | --- | --- | --- | --- |
| 100 | 0.304 | 0.986 | 0.309 | 550 |
| 300 | 0.182 | 1.11 | 0.164 | 450 |
| 600 | 0.160 | 1.13 | 0.142 | 430 |

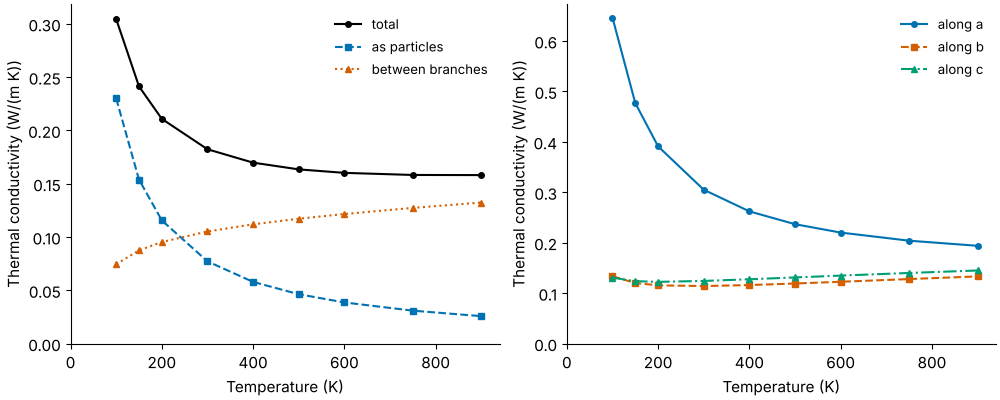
The lattice's thermal conductivity of F1-1, from the first run (on a mesh, with Lorentzian lines), as the mean over directions with its two parts (left), and in total along the conventional cell's axes (right).

#### Which phonons carry it

| Frequency (THz) | Particle conductivity at 300 K (mW/(m K)) |
| --- | --- |
| 0.00 to 0.31 | 10.3 |
| 0.31 to 0.63 | 19.7 |
| 0.63 to 0.94 | 18.1 |
| 0.94 to 1.25 | 10.5 |
| 1.25 to 1.56 | 4.4 |
| 1.56 to 1.88 | 3.6 |
| 1.88 to 2.19 | 5.3 |
| 2.19 to 2.50 | 0.6 |
| 2.50 to 2.82 | 0.1 |
| 2.82 to 3.13 | 0.6 |
| 3.13 to 3.44 | 0.8 |
| 3.44 to 3.76 | 1.8 |
| 3.76 to 4.07 | 0.7 |
| 4.07 to 4.38 | 0.1 |
| 4.38 to 4.69 | 0.4 |
| 4.69 to 5.01 | 0.1 |
| 5.01 to 5.32 | 0.0 |
| 5.32 to 5.63 | 0.0 |
| 5.63 to 5.95 | 0.0 |
| 5.95 to 6.26 | 0.0 |

| Mean free path up to (nm) | Share of the particle conductivity |
| --- | --- |
| 0.12 | 0.7% |
| 0.24 | 3.2% |
| 0.48 | 10.8% |
| 0.96 | 28.8% |
| 1.9 | 61.9% |
| 3.9 | 83.1% |
| 7.7 | 91.3% |
| 15 | 97.6% |

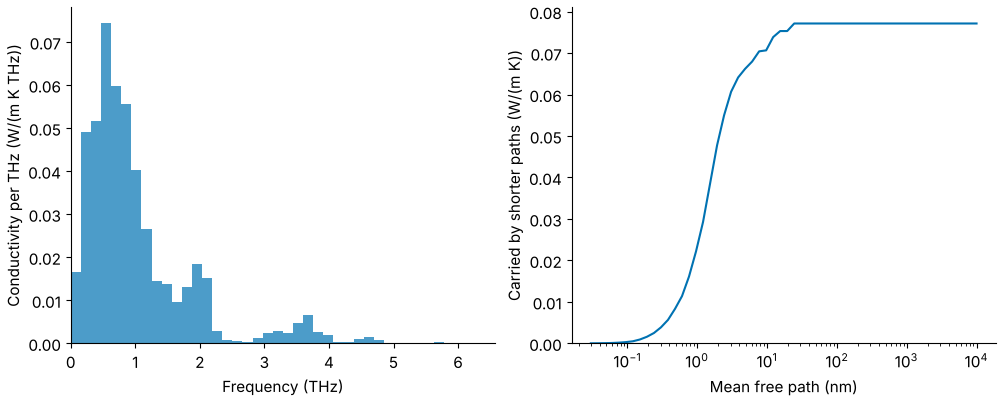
Which phonons of F1-1 carry the particle part of the conductivity at 300 K, by frequency (left) and accumulated over mean free path (right). Half of it comes from under 0.8 THz, and half from paths shorter than 1.5 nm.

Walls a distance L apart add a rate of about v/L to each mode. This is the mean conductivity with them, taking the terms between branches as unchanged, beside that of an isotopically pure crystal.

| T (K) | Large crystal | L = 10 nm | L = 30 nm | L = 100 nm | L = 1,000 nm | No isotopes |
| --- | --- | --- | --- | --- | --- | --- |
| 100 | 0.304 | 0.221 | 0.262 | 0.287 | 0.302 | 0.305 |
| 300 | 0.182 | 0.168 | 0.176 | 0.180 | 0.182 | 0.182 |
| 600 | 0.160 | 0.156 | 0.159 | 0.160 | 0.160 | 0.160 |

#### Convergence

At 300 K, as means over directions in W/(m K):

| Run | Wave vectors | Range of the constants (Å) | As particles | Between branches | Total |
| --- | --- | --- | --- | --- | --- |
| Main | 144 | 6.79 | 0.077 | 0.105 | 0.182 |
| Coarser mesh | 54 | 6.79 | 0.071 | 0.105 | 0.176 |
| Coarser mesh and shorter range | 54 | 5.57 | 0.067 | 0.106 | 0.173 |

The runs' differences give an error bar on the mean at 300 K. Where the finer mesh gives more, what a mesh misses is taken to go as its spacing.

| Source | Arithmetic | Change (W/(m K)) |
| --- | --- | --- |
| Mesh, carried on to an endless one | (0.182 − 0.176)/(∛(144/54) − 1) | 0.016 |
| Range of the constants | 0.173 − 0.176 | −0.003 |

The root of the sum of their squares is 0.016 W/(m K).

A finite mesh misses the longest sound waves, and relaxation times treat collisions that keep the crystal momentum as if they resisted the flow. Both tend to make the value too low, and leaving out four-phonon scattering and defects makes it too high.

### The polymorph's values

At 300 K the mean is 0.182 ± 0.016 W/(m K). That bar is the mean's alone, and covers the mesh and the range of the third-order constants, but those constants weren't tested against DFT for F1-1. It doesn't cover the harmonic supercell's size, four-phonon scattering, the shift of frequencies with temperature or defects, which may matter more.

At 300 K F1-1 conducts 0.305, 0.114 and 0.124 W/(m K) along its conventional axes a, b and c. Half of its particle part comes from mean free paths under 1.5 nm, and grains of 30 nm would bring the mean down to 0.176 W/(m K).

In F1-1 43% of the rms force at 300 K isn't harmonic, so its values at that temperature and above are rough. No separate long-range electric term is added to the phonons, so the splitting of longitudinal from transverse optical modes is missing at Γ and rough near it. The values are for a perfect crystal, and assume that the phase survives at each temperature.

The terms between branches here have Lorentzian lines, which overstate the pairs of modes that lie far apart in frequency. A rough test took the modes as damped oscillators instead, with 16 wave vectors, a small supercell and the widths found before. At 300 K it lowers the mean conductivity of F1-1 by 6%, or 13% in the worst direction. So the values with Lorentzians are probably too high by about that much, which their bars don't cover.

Further known sources of error: the Lorentzian lines, which overstate the terms between branches.

## Powder patterns and thermal motion of polymorph F1-1

DFT here is VASP in r²SCAN+rVV10.

The phonons here are calculated in the learned interatomic potential that was used for the structure search.

A powder pattern is how a laboratory would recognise the phase. The lines' places follow from the cell by Bragg's law, λ = 2d sin θ, and their strengths from the structure factor F = Σ f·exp(−2π² g·U·g)·exp(2πi g·r), summed over the atoms. Here g is the reciprocal vector of length 1/d, r an atom's place, U its tensor of mean square displacements, and f its scattering strength. For X-rays f starts at the atomic number and falls with sin θ/λ, and for neutrons it's a fixed length, which doesn't grow with the atomic number. Both come from standard tables for neutral, natural atoms. The wavelength is set to λ = 1.5406 Å (copper Kα₁) throughout.

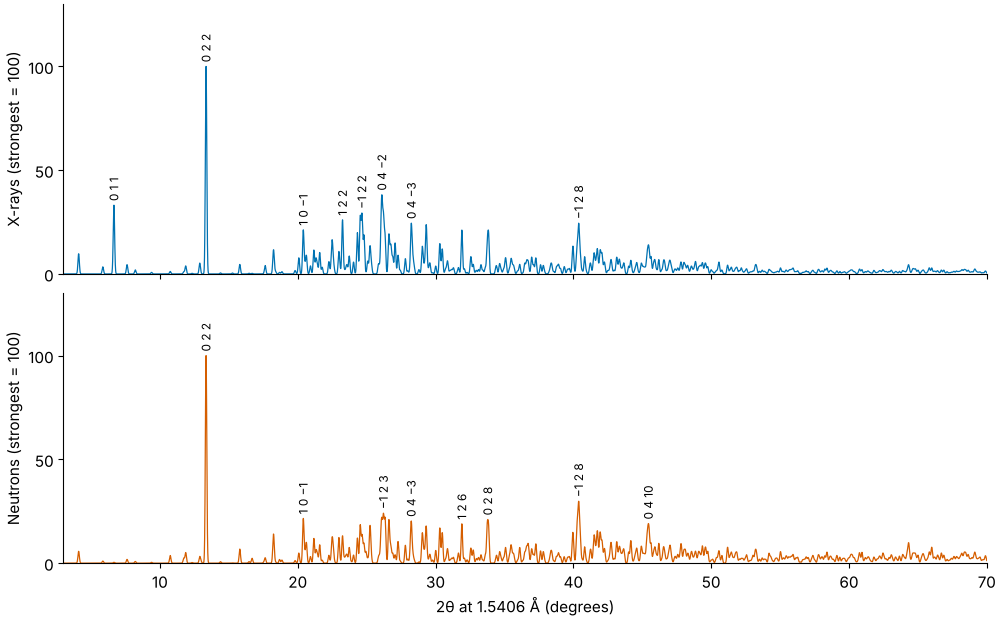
The calculated powder pattern of F1-1, for X-rays (top) and neutrons (bottom). Lines are given a full width of 0.12°, and some strong peaks are labelled, in the conventional cell of F1-1, by the reflection that adds the most at their top.

### Polymorph F1-1

DFT's static cell, in P1, has a = 4.448, b = 15.089 and c = 21.594 Å, with α = 82.1°, β = 87.2° and γ = 87.5°. The thermal strain comes from the learned potential's phonons in twelve strained cells. To first order it is the elastic compliance times Σ E·γ/V, where E is a mode's energy with its zero-point part, γ its Grüneisen tensor and V the volume. At 300 K that gives 0.87%, 1.02% and 0.73% along a, b and c. The cell then has a = 4.487, b = 15.243 and c = 21.752 Å, with α = 81.8°, β = 87.4° and γ = 87.2°, which is 2.6% larger in volume. The fractional coordinates are left as DFT's.

#### Thermal motion

An atom of mass m has U = Σ E·e·e*/(m·ω²), averaged over the mesh's wave vectors and summed over the branches, where E is a mode's energy with its zero-point part and e the atom's part of its eigenvector. These come from the learned potential's harmonic phonons, on a mesh of 20×6×4. A finite mesh misses a little of the longest waves' motion. At 300 K the distinct sites have the following, in Å², with B = 8π²U for the mean.

| Element and Wyckoff letter | x | y | z | Least U | Middle | Greatest | Mean U | B |
| --- | --- | --- | --- | --- | --- | --- | --- | --- |
| Cu a | 0.0040 | 0.9730 | 0.7983 | 0.0264 | 0.0348 | 0.0388 | 0.0334 | 2.63 |
| Cu a | 0.6072 | 0.5210 | 0.1947 | 0.0263 | 0.0376 | 0.0388 | 0.0343 | 2.71 |
| Sr a | 0.5011 | 0.7998 | 0.8640 | 0.0166 | 0.0293 | 0.0452 | 0.0304 | 2.40 |
| Sr a | 0.1088 | 0.5236 | 0.3253 | 0.0177 | 0.0286 | 0.0644 | 0.0369 | 2.91 |
| I a | 0.6481 | 0.9945 | 0.4279 | 0.0282 | 0.0353 | 0.0452 | 0.0362 | 2.86 |
| I a | 0.0536 | 0.0261 | 0.5799 | 0.0280 | 0.0315 | 0.0517 | 0.0370 | 2.92 |
| I a | 0.9632 | 0.9328 | 0.9182 | 0.0229 | 0.0271 | 0.0316 | 0.0272 | 2.15 |
| I a | 0.7712 | 0.0141 | 0.0872 | 0.0228 | 0.0395 | 0.0881 | 0.0502 | 3.96 |
| I a | 0.9928 | 0.2436 | 0.1197 | 0.0242 | 0.0370 | 0.0623 | 0.0412 | 3.25 |
| I a | 0.0173 | 0.6441 | 0.9241 | 0.0217 | 0.0266 | 0.0347 | 0.0277 | 2.18 |
| I a | 0.6342 | 0.3824 | 0.2784 | 0.0233 | 0.0340 | 0.0411 | 0.0328 | 2.59 |
| I a | 0.5788 | 0.5932 | 0.7789 | 0.0261 | 0.0317 | 0.0361 | 0.0313 | 2.47 |
| I a | 0.1290 | 0.2476 | 0.4295 | 0.0312 | 0.0367 | 0.0614 | 0.0431 | 3.40 |
| I a | 0.5189 | 0.7913 | 0.5919 | 0.0334 | 0.0362 | 0.0488 | 0.0395 | 3.12 |
| I a | 0.2824 | 0.1393 | 0.2710 | 0.0229 | 0.0395 | 0.0712 | 0.0445 | 3.51 |
| I a | 0.0244 | 0.8263 | 0.7486 | 0.0252 | 0.0290 | 0.0313 | 0.0285 | 2.25 |
| I a | 0.5922 | 0.5106 | 0.4452 | 0.0227 | 0.0287 | 0.0387 | 0.0300 | 2.37 |
| I a | 0.0604 | 0.5161 | 0.6085 | 0.0288 | 0.0319 | 0.0679 | 0.0428 | 3.38 |
| I a | 0.5684 | 0.4172 | 0.9845 | 0.0291 | 0.0349 | 0.0435 | 0.0358 | 2.83 |
| I a | 0.1282 | 0.5111 | 0.1278 | 0.0231 | 0.0245 | 0.0303 | 0.0260 | 2.05 |
| I a | 0.4746 | 0.7862 | 0.0647 | 0.0255 | 0.0352 | 0.0657 | 0.0421 | 3.33 |
| I a | 0.3662 | 0.1521 | 0.9405 | 0.0261 | 0.0339 | 0.0455 | 0.0352 | 2.78 |
| I a | 0.0321 | 0.9119 | 0.2385 | 0.0244 | 0.0346 | 0.0727 | 0.0439 | 3.46 |
| I a | 0.4960 | 0.0652 | 0.7684 | 0.0222 | 0.0234 | 0.0331 | 0.0263 | 2.07 |
| I a | 0.1610 | 0.7399 | 0.3953 | 0.0279 | 0.0391 | 0.0455 | 0.0375 | 2.96 |
| I a | 0.5690 | 0.2884 | 0.6164 | 0.0312 | 0.0321 | 0.0577 | 0.0403 | 3.18 |
| I a | 0.6081 | 0.6626 | 0.2495 | 0.0278 | 0.0312 | 0.0332 | 0.0307 | 2.43 |
| I a | 0.0026 | 0.3034 | 0.7808 | 0.0323 | 0.0368 | 0.0438 | 0.0376 | 2.97 |
| Au a | 0.7771 | 0.3707 | 0.8793 | 0.0338 | 0.0360 | 0.0464 | 0.0387 | 3.06 |
| Au a | 0.2965 | 0.4444 | 0.7954 | 0.0340 | 0.0358 | 0.0460 | 0.0386 | 3.05 |
| Au a | 0.0241 | 0.0776 | 0.1787 | 0.0225 | 0.0236 | 0.0378 | 0.0280 | 2.21 |
| Au a | 0.8356 | 0.7597 | 0.4942 | 0.0335 | 0.0423 | 0.0526 | 0.0428 | 3.38 |
| Hg a | 0.8430 | 0.2319 | 0.9925 | 0.0291 | 0.0446 | 0.0496 | 0.0411 | 3.24 |
| Hg a | 0.5321 | 0.6132 | 0.6457 | 0.0412 | 0.0425 | 0.0492 | 0.0443 | 3.50 |
| Hg a | 0.1988 | 0.9438 | 0.3577 | 0.0328 | 0.0449 | 0.1078 | 0.0618 | 4.88 |
| Hg a | 0.5225 | 0.0989 | 0.6365 | 0.0356 | 0.0384 | 0.0484 | 0.0408 | 3.22 |
| Hg a | 0.9882 | 0.6727 | 0.0522 | 0.0308 | 0.0358 | 0.0560 | 0.0408 | 3.23 |
| Hg a | 0.6047 | 0.3236 | 0.4859 | 0.0375 | 0.0416 | 0.0559 | 0.0450 | 3.56 |

| T (K) | Mean U of Cu | Mean U of Sr | Mean U of I | Mean U of Au | Mean U of Hg |
| --- | --- | --- | --- | --- | --- |
| 0 | 0.0036 | 0.0028 | 0.0026 | 0.0022 | 0.0024 |
| 100 | 0.0118 | 0.0116 | 0.0123 | 0.0125 | 0.0154 |
| 200 | 0.0227 | 0.0226 | 0.0242 | 0.0247 | 0.0305 |
| 300 | 0.0338 | 0.0336 | 0.0361 | 0.0370 | 0.0456 |
| 400 | 0.0450 | 0.0448 | 0.0481 | 0.0493 | 0.0608 |
| 600 | 0.0673 | 0.0671 | 0.0721 | 0.0740 | 0.0912 |
| 900 | 0.1009 | 0.1005 | 0.1082 | 0.1109 | 0.1368 |

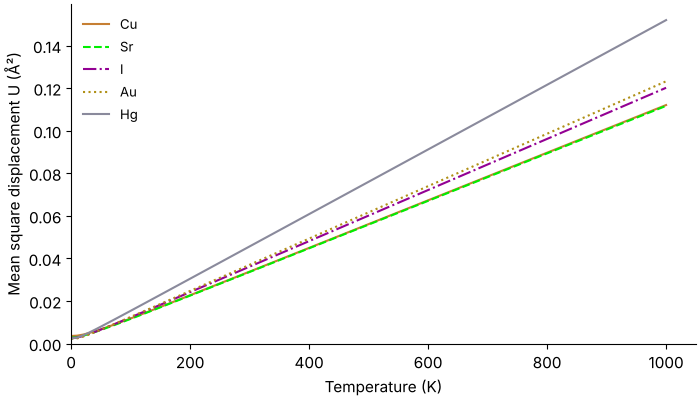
The harmonic mean square displacement along one direction in F1-1, averaged over directions and over each element's atoms. What remains at 0 K is zero-point motion.

#### The strongest X-ray line, worked through

For 0 2 2, d = 6.6270 Å, so 2θ = 13.35° and sin θ/λ = 0.0754 per Å. Each element's sum is over its atoms in the calculated cell of 38, and holds their phases and thermal factors.

| Element | f (electrons) | Sum, real part | Imaginary part |
| --- | --- | --- | --- |
| Cu | 27.84 | −1.843 | 0.151 |
| Sr | 35.65 | −0.773 | −0.055 |
| I | 50.65 | 2.781 | 0.113 |
| Au | 76.71 | −3.921 | 0.000 |
| Hg | 77.64 | −5.278 | −0.564 |

Adding f times each sum gives |F| = 649.5 electrons. The line's strength is |F|² times the number of equivalent reflections, 2, times the Lorentz and polarisation factor (1 + cos²2θ)/(sin²θ·cos θ) = 145.1. Neutrons have the same form without the factor 1 + cos²2θ.

#### Lines

From 2θ = 3.1° to 70°, 466 distinct reflections reach 1% of the strongest for X-rays or for neutrons. These are the 150 strongest. Reflections that overlap are listed apart.

| h k l | d (Å) | 2θ (°) | Equivalents | X-ray F (electrons) | X-ray strength (strongest = 100) | Neutron F (fm) | Neutron strength (strongest = 100) |
| --- | --- | --- | --- | --- | --- | --- | --- |
| 0 0 1 | 21.5121 | 4.10 | 2 | 61.8 | 9.7 | 7.5 | 5.7 |
| 0 1 0 | 15.0716 | 5.86 | 2 | 52.4 | 3.4 | 4.5 | 1.0 |
| 0 1 1 | 13.2540 | 6.66 | 2 | 185.6 | 33.1 | 3.3 | 0.4 |
| 0 1 −1 | 11.5982 | 7.62 | 2 | 78.1 | 4.5 | 7.8 | 1.8 |
| 0 1 −2 | 8.2235 | 10.75 | 2 | 57.1 | 1.2 | 15.8 | 3.7 |
| 0 2 1 | 7.4476 | 11.87 | 2 | 113.1 | 3.8 | 20.4 | 5.1 |
| 0 1 3 | 6.8618 | 12.89 | 2 | 142.7 | 5.2 | 17.0 | 3.0 |
| 0 2 2 | 6.6270 | 13.35 | 2 | 649.5 | 100.0 | 102.0 | 100.0 |
| 0 2 3 | 5.6048 | 15.80 | 2 | 165.1 | 4.6 | 31.4 | 6.8 |
| 0 3 0 | 5.0239 | 17.64 | 2 | 173.3 | 4.0 | 21.5 | 2.6 |
| 0 2 −3 | 4.8632 | 18.23 | 2 | 231.4 | 6.7 | 39.9 | 8.3 |
| 0 1 −4 | 4.8530 | 18.27 | 2 | 215.5 | 5.8 | 36.2 | 6.8 |
| 1 0 1 | 4.4187 | 20.08 | 2 | 241.2 | 6.0 | 32.7 | 4.6 |
| 1 0 −1 | 4.3504 | 20.40 | 2 | 406.0 | 16.4 | 62.0 | 16.1 |
| 1 1 0 | 4.3448 | 20.42 | 2 | 227.0 | 5.1 | 37.3 | 5.8 |
| 0 3 −2 | 4.3238 | 20.52 | 2 | 149.9 | 2.2 | 26.9 | 3.0 |
| 0 0 5 | 4.3024 | 20.63 | 2 | 266.5 | 6.9 | 41.6 | 7.1 |
| 1 −1 0 | 4.2424 | 20.92 | 2 | 202.8 | 3.9 | 28.2 | 3.2 |
| 1 0 2 | 4.1926 | 21.17 | 2 | 309.9 | 8.8 | 52.9 | 10.9 |
| −1 1 1 | 4.1644 | 21.32 | 2 | 234.7 | 5.0 | 27.6 | 2.9 |
| 1 −1 1 | 4.1601 | 21.34 | 2 | 158.9 | 2.3 | 28.1 | 3.0 |
| 1 1 2 | 4.1431 | 21.43 | 2 | 207.2 | 3.9 | 31.5 | 3.8 |
| 0 2 −4 | 4.1117 | 21.60 | 2 | 341.5 | 10.3 | 48.6 | 8.8 |
| 1 0 −2 | 4.0781 | 21.78 | 2 | 192.8 | 3.2 | 19.5 | 1.4 |
| 0 1 −5 | 3.9911 | 22.26 | 2 | 241.1 | 4.8 | 30.2 | 3.2 |
| −1 1 2 | 3.9503 | 22.49 | 2 | 393.8 | 12.6 | 51.1 | 9.0 |
| 1 2 1 | 3.9376 | 22.56 | 2 | 256.3 | 5.3 | 40.5 | 5.6 |
| 1 0 3 | 3.8667 | 22.98 | 2 | 304.6 | 7.2 | 46.4 | 7.1 |
| 0 3 −3 | 3.8661 | 22.99 | 2 | 198.5 | 3.1 | 38.7 | 5.0 |
| 1 2 2 | 3.8228 | 23.25 | 2 | 585.4 | 26.0 | 63.5 | 13.1 |
| −1 2 1 | 3.7453 | 23.74 | 2 | 343.5 | 8.6 | 48.8 | 7.4 |
| 1 −2 1 | 3.6973 | 24.05 | 2 | 284.9 | 5.7 | 35.8 | 3.9 |
| −1 1 3 | 3.6557 | 24.33 | 2 | 534.7 | 19.7 | 62.1 | 11.4 |
| 0 4 −1 | 3.6255 | 24.53 | 2 | 621.8 | 26.2 | 78.1 | 17.8 |
| 1 2 3 | 3.6112 | 24.63 | 2 | 304.9 | 6.2 | 25.7 | 1.9 |
| −1 2 2 | 3.6074 | 24.66 | 2 | 410.8 | 11.3 | 36.8 | 3.9 |
| 0 1 6 | 3.6044 | 24.68 | 2 | 421.2 | 11.9 | 51.3 | 7.6 |
| 0 0 6 | 3.5853 | 24.81 | 2 | 513.0 | 17.4 | 52.6 | 7.9 |
| 1 2 −2 | 3.5661 | 24.95 | 2 | 75.4 | 0.4 | 43.5 | 5.4 |
| 0 4 3 | 3.5480 | 25.08 | 2 | 306.3 | 6.1 | 27.9 | 2.2 |
| 0 2 −5 | 3.5281 | 25.22 | 2 | 332.5 | 7.1 | 58.5 | 9.5 |
| 1 −2 2 | 3.5231 | 25.26 | 2 | 240.4 | 3.7 | 44.5 | 5.5 |
| 1 1 4 | 3.5174 | 25.30 | 2 | 187.4 | 2.2 | 37.7 | 3.9 |
| 1 0 4 | 3.5093 | 25.36 | 2 | 219.5 | 3.0 | 18.0 | 0.9 |
| 1 3 1 | 3.4433 | 25.85 | 2 | 253.9 | 3.9 | 27.6 | 2.0 |
| 1 3 0 | 3.4178 | 26.05 | 2 | 548.1 | 17.9 | 69.7 | 12.7 |
| 0 4 −2 | 3.4091 | 26.12 | 2 | 677.2 | 27.2 | 73.2 | 13.9 |
| −1 2 3 | 3.3959 | 26.22 | 2 | 646.6 | 24.6 | 89.5 | 20.6 |
| 0 1 −6 | 3.3822 | 26.33 | 2 | 504.7 | 14.9 | 72.2 | 13.3 |
| 1 0 −4 | 3.3771 | 26.37 | 2 | 204.6 | 2.4 | 55.6 | 7.9 |
| 1 2 4 | 3.3472 | 26.61 | 2 | 559.6 | 17.9 | 89.3 | 19.9 |
| −1 1 4 | 3.3353 | 26.71 | 2 | 361.9 | 7.4 | 47.9 | 5.7 |
| 1 −1 4 | 3.3264 | 26.78 | 2 | 428.7 | 10.3 | 47.3 | 5.5 |
| 1 3 −1 | 3.3115 | 26.90 | 2 | 337.0 | 6.3 | 42.5 | 4.4 |
| 1 −2 3 | 3.2915 | 27.07 | 2 | 511.9 | 14.4 | 39.5 | 3.8 |
| −1 3 1 | 3.2664 | 27.28 | 2 | 402.0 | 8.7 | 64.6 | 9.9 |
| 1 −3 1 | 3.2054 | 27.81 | 2 | 376.2 | 7.4 | 61.1 | 8.6 |
| 1 0 5 | 3.1649 | 28.17 | 2 | 282.1 | 4.0 | 51.6 | 6.0 |
| 0 4 −3 | 3.1570 | 28.25 | 2 | 662.0 | 22.0 | 88.2 | 17.4 |
| 1 3 −2 | 3.1451 | 28.35 | 2 | 348.1 | 6.0 | 37.4 | 3.1 |
| 0 3 6 | 3.1351 | 28.45 | 2 | 253.3 | 3.2 | 24.7 | 1.3 |
| 0 0 7 | 3.0732 | 29.03 | 2 | 386.9 | 7.1 | 64.8 | 8.9 |
| 1 2 5 | 3.0693 | 29.07 | 2 | 318.1 | 4.8 | 45.8 | 4.4 |
| 0 4 5 | 3.0564 | 29.19 | 2 | 222.1 | 2.3 | 38.4 | 3.1 |
| 0 5 1 | 3.0448 | 29.31 | 2 | 282.1 | 3.7 | 43.7 | 4.0 |
| 1 0 −5 | 3.0438 | 29.32 | 2 | 593.0 | 16.3 | 75.0 | 11.7 |
| 1 −2 4 | 3.0378 | 29.38 | 2 | 356.2 | 5.9 | 39.4 | 3.2 |
| 1 4 1 | 2.9749 | 30.01 | 2 | 293.5 | 3.8 | 55.5 | 6.1 |
| 1 4 0 | 2.9472 | 30.30 | 2 | 453.6 | 8.9 | 76.4 | 11.4 |
| 1 4 2 | 2.9464 | 30.31 | 2 | 290.6 | 3.7 | 38.3 | 2.9 |
| 1 1 −5 | 2.9437 | 30.34 | 2 | 236.5 | 2.4 | 39.5 | 3.0 |
| 0 1 −7 | 2.9313 | 30.47 | 2 | 295.8 | 3.7 | 48.3 | 4.5 |
| 0 5 −1 | 2.9289 | 30.50 | 2 | 433.1 | 8.0 | 70.8 | 9.7 |
| −1 2 5 | 2.8936 | 30.88 | 2 | 357.3 | 5.3 | 56.4 | 6.0 |
| 1 −4 0 | 2.8231 | 31.67 | 2 | 258.1 | 2.6 | 49.4 | 4.4 |
| 0 3 7 | 2.8036 | 31.89 | 2 | 297.9 | 3.4 | 49.2 | 4.3 |
| 1 2 6 | 2.8020 | 31.91 | 2 | 500.6 | 9.7 | 61.3 | 6.7 |
| 0 5 −2 | 2.8016 | 31.92 | 2 | 386.5 | 5.8 | 56.4 | 5.6 |
| 1 4 −2 | 2.7487 | 32.55 | 2 | 330.1 | 4.0 | 45.1 | 3.5 |
| 1 0 −6 | 2.7470 | 32.57 | 2 | 319.0 | 3.8 | 42.2 | 3.0 |
| 1 3 −4 | 2.7331 | 32.74 | 2 | 320.5 | 3.8 | 56.4 | 5.4 |
| 1 1 −6 | 2.6645 | 33.61 | 2 | 287.0 | 2.8 | 48.3 | 3.8 |
| 0 2 8 | 2.6539 | 33.75 | 2 | 504.0 | 8.7 | 80.6 | 10.4 |
| −1 2 6 | 2.6512 | 33.78 | 2 | 265.5 | 2.4 | 48.3 | 3.7 |
| 1 3 6 | 2.6457 | 33.85 | 2 | 677.7 | 15.6 | 94.5 | 14.2 |
| 1 4 5 | 2.6021 | 34.44 | 2 | 274.6 | 2.5 | 44.6 | 3.1 |
| −1 4 4 | 2.5875 | 34.64 | 2 | 349.3 | 4.0 | 53.6 | 4.4 |
| 1 2 7 | 2.5573 | 35.06 | 2 | 368.1 | 4.3 | 53.5 | 4.3 |
| 0 6 1 | 2.5366 | 35.36 | 2 | 271.8 | 2.3 | 48.5 | 3.4 |
| 1 −3 5 | 2.5286 | 35.47 | 2 | 404.6 | 5.0 | 70.0 | 7.2 |
| 1 −1 7 | 2.4855 | 36.11 | 2 | 367.7 | 4.0 | 68.6 | 6.6 |
| −1 5 1 | 2.4618 | 36.47 | 2 | 407.6 | 4.8 | 58.4 | 4.7 |
| 1 −5 0 | 2.4515 | 36.63 | 2 | 329.4 | 3.1 | 44.1 | 2.7 |
| 1 4 6 | 2.4458 | 36.71 | 2 | 319.5 | 2.9 | 61.5 | 5.2 |
| −1 2 7 | 2.4294 | 36.97 | 2 | 484.8 | 6.6 | 64.5 | 5.6 |
| 1 −5 1 | 2.4105 | 37.27 | 2 | 449.9 | 5.6 | 62.0 | 5.1 |
| −1 5 3 | 2.3890 | 37.62 | 2 | 404.9 | 4.4 | 66.6 | 5.8 |
| 0 2 9 | 2.3771 | 37.82 | 2 | 380.0 | 3.9 | 63.4 | 5.2 |
| 1 6 1 | 2.2547 | 39.95 | 2 | 476.8 | 5.4 | 68.6 | 5.5 |
| 1 6 2 | 2.2521 | 40.00 | 2 | 530.5 | 6.6 | 76.1 | 6.8 |
| 2 0 0 | 2.2391 | 40.24 | 2 | 568.0 | 7.5 | 93.9 | 10.2 |
| 2 0 1 | 2.2361 | 40.30 | 2 | 546.6 | 6.9 | 93.8 | 10.2 |
| 0 4 −7 | 2.2322 | 40.37 | 2 | 550.7 | 7.0 | 82.6 | 7.9 |
| −1 2 8 | 2.2310 | 40.40 | 2 | 583.6 | 7.9 | 85.1 | 8.3 |
| 2 1 1 | 2.2308 | 40.40 | 2 | 456.6 | 4.8 | 76.2 | 6.7 |
| 2 1 0 | 2.2290 | 40.44 | 2 | 332.4 | 2.5 | 56.6 | 3.7 |
| 1 6 3 | 2.2253 | 40.50 | 2 | 583.4 | 7.8 | 97.1 | 10.8 |
| 0 6 6 | 2.2090 | 40.82 | 2 | 433.2 | 4.2 | 59.8 | 4.0 |
| −2 1 1 | 2.1855 | 41.28 | 2 | 346.4 | 2.6 | 64.0 | 4.5 |
| 2 0 −2 | 2.1752 | 41.48 | 2 | 436.4 | 4.1 | 67.5 | 5.0 |
| 0 7 1 | 2.1730 | 41.52 | 2 | 326.9 | 2.3 | 54.3 | 3.2 |
| 2 2 0 | 2.1724 | 41.54 | 2 | 380.9 | 3.1 | 65.2 | 4.7 |
| −1 6 1 | 2.1624 | 41.74 | 2 | 541.2 | 6.3 | 85.7 | 8.0 |
| 0 4 9 | 2.1611 | 41.76 | 2 | 392.7 | 3.3 | 70.3 | 5.4 |
| 0 7 0 | 2.1531 | 41.93 | 2 | 349.9 | 2.6 | 63.5 | 4.3 |
| −1 6 2 | 2.1520 | 41.95 | 2 | 406.4 | 3.5 | 65.0 | 4.6 |
| −1 3 8 | 2.1455 | 42.08 | 2 | 519.4 | 5.7 | 74.4 | 5.9 |
| 1 4 −6 | 2.1384 | 42.23 | 2 | 417.9 | 3.7 | 60.9 | 4.0 |
| 1 −4 6 | 2.1354 | 42.29 | 2 | 334.3 | 2.3 | 55.1 | 3.2 |
| 1 2 −8 | 2.1148 | 42.72 | 2 | 367.0 | 2.7 | 57.3 | 3.4 |
| 2 −1 3 | 2.1145 | 42.73 | 2 | 298.8 | 1.8 | 55.6 | 3.2 |
| 0 6 7 | 2.0952 | 43.14 | 2 | 480.7 | 4.6 | 77.6 | 6.2 |
| −2 1 3 | 2.0936 | 43.18 | 2 | 364.0 | 2.6 | 55.9 | 3.2 |
| −1 1 9 | 2.0849 | 43.37 | 2 | 438.6 | 3.8 | 71.5 | 5.2 |
| 1 0 −9 | 2.0753 | 43.58 | 2 | 313.9 | 1.9 | 58.0 | 3.4 |
| 2 2 4 | 2.0716 | 43.66 | 2 | 441.7 | 3.8 | 67.8 | 4.6 |
| 0 4 −8 | 2.0559 | 44.01 | 2 | 392.3 | 2.9 | 67.4 | 4.5 |
| 0 3 −9 | 2.0491 | 44.16 | 2 | 394.6 | 2.9 | 76.7 | 5.8 |
| 2 1 5 | 2.0293 | 44.62 | 2 | 377.4 | 2.6 | 64.1 | 4.0 |
| 1 −4 7 | 1.9997 | 45.31 | 2 | 313.0 | 1.7 | 57.9 | 3.2 |
| 1 5 8 | 1.9982 | 45.35 | 2 | 512.6 | 4.7 | 72.9 | 5.0 |
| 1 4 −7 | 1.9958 | 45.41 | 2 | 480.5 | 4.1 | 77.8 | 5.7 |
| 0 4 10 | 1.9932 | 45.47 | 2 | 489.7 | 4.2 | 75.6 | 5.4 |
| 1 1 10 | 1.9910 | 45.52 | 2 | 533.6 | 5.0 | 89.2 | 7.4 |
| 1 −2 9 | 1.9862 | 45.64 | 2 | 561.1 | 5.5 | 85.3 | 6.8 |
| 1 6 −4 | 1.9638 | 46.19 | 2 | 485.3 | 4.0 | 76.3 | 5.3 |
| 2 4 0 | 1.9629 | 46.21 | 2 | 394.5 | 2.7 | 63.3 | 3.6 |
| 1 2 −9 | 1.9504 | 46.53 | 2 | 473.6 | 3.8 | 76.2 | 5.2 |
| 2 4 −1 | 1.9359 | 46.89 | 2 | 388.9 | 2.5 | 58.8 | 3.1 |
| 1 −6 4 | 1.9304 | 47.03 | 2 | 495.9 | 4.0 | 83.3 | 6.1 |
| 0 7 7 | 1.8934 | 48.01 | 2 | 494.2 | 3.8 | 67.9 | 3.9 |
| 1 6 8 | 1.8550 | 49.07 | 2 | 356.2 | 1.9 | 61.4 | 3.1 |
| 0 4 11 | 1.8455 | 49.34 | 2 | 351.7 | 1.8 | 61.4 | 3.1 |
| 2 0 7 | 1.8443 | 49.38 | 2 | 416.3 | 2.5 | 63.9 | 3.3 |
| 1 7 −3 | 1.8359 | 49.62 | 2 | 470.6 | 3.2 | 81.0 | 5.3 |
| 2 4 −4 | 1.7830 | 51.19 | 2 | 429.1 | 2.5 | 75.7 | 4.4 |
| 0 8 6 | 1.7740 | 51.47 | 2 | 392.9 | 2.1 | 69.0 | 3.6 |
| 2 4 −7 | 1.5789 | 58.40 | 2 | 464.7 | 2.2 | 78.9 | 3.9 |
| −2 4 10 | 1.4468 | 64.34 | 2 | 438.8 | 1.6 | 81.1 | 3.5 |
| 3 4 1 | 1.4143 | 66.00 | 2 | 426.9 | 1.4 | 82.8 | 3.6 |

### Limits

As a test, six supercells were drawn from the harmonic phonons' own distribution of displacements, with zero-point motion. This is the rms force that the harmonic constants miss in them, as a share of the whole, at the first of 100, 300 and 600 K where it passes 40%. A large share need not shift an element's mean frequency much.

| T (K) | All atoms of F1-1 | Cu | Sr | I | Au | Hg |
| --- | --- | --- | --- | --- | --- | --- |
| 300 | 43% | 45% | 41% | 40% | 43% | 54% |

Texture, absorption, anomalous scattering and diffuse scattering are left out. Neutrons are strongly absorbed by natural Hg, and that absorption is left out. In F1-1 43% of the rms force at 300 K isn't harmonic, so its values at that temperature and above are rough. No separate long-range electric term is added to the phonons, so the splitting of longitudinal from transverse optical modes is missing at Γ and rough near it.
